# Simulated properties of Mn5Co3F26, polymorph F2 (part 2 of 2)

The nominal charges in Mn5Co3F26 are Mn +4, Co +2 and F -1. A structure search gave the polymorphs and their orderings their names. “The learned potential” is the interatomic potential of that search. PET-MAD and PET-OMat are open learned potentials, and are named wherever they're used. Our DFT code, like VASP, is a plane-wave DFT code. These logs supplement a report on the compound, whose other calculations supply the inputs that aren't derived here.

F2-1, one ordering of polymorph F2, as relaxed in r²SCAN+rVV10 with no U, in fractional coordinates:
P1; a 4.984, b 5.234, c 15.516, α 91.1, β 98.8, γ 90.3
Mn 0.423 0.645 0.749
Mn 0.546 0.640 0.988
Mn 0.923 0.144 0.750
Mn 0.790 0.199 0.517
Mn 0.149 0.156 0.221
Co 0.662 0.655 0.227
Co 0.297 0.699 0.512
Co 0.045 0.141 0.986
F 0.111 0.448 0.779
F 0.956 0.862 0.189
F 0.576 0.347 0.721
F 0.461 0.970 0.245
F 0.516 0.015 0.553
F 0.494 0.671 0.103
F 0.600 0.611 0.873
F 0.958 0.903 0.492
F 0.366 0.720 0.408
F 0.231 0.461 0.960
F 0.859 0.821 0.012
F 0.240 0.680 0.629
F 0.635 0.493 0.550
F 0.728 0.345 0.011
F 0.840 0.342 0.188
F 0.082 0.140 0.326
F 0.272 0.943 0.779
F 0.985 0.178 0.634
F 0.827 0.636 0.332
F 0.220 0.172 0.107
F 0.867 0.114 0.864
F 0.079 0.380 0.491
F 0.619 0.215 0.413
F 0.739 0.838 0.721
F 0.342 0.454 0.244
F 0.361 0.934 0.962
Mn has 6 F at 1.71–2.04 Å; Co has 6 F at 1.71–2.03 Å.
By those neighbours, the Mn polyhedra share corners with one another and form isolated groups and sheets; no two Co share an anion. All the bonds between cations and anions together form sheets.

A calculation below may use another cell or other axes, or relax the structure again.

## The gap against temperature of Mn5Co3F26 in polymorph F2

Structure: F2-14 (P1), 34 atoms; these results are for that ordering alone
Spins: parallel (F↑, Mn↑, Mn↑, Mn↑, Mn↑, Mn↑, Co↑, Co↑, Co↑), held fully ordered at every temperature; U − J: Mn 2.7 eV, Co 3.3 eV, from the calculation of the Hubbard U

Atoms move even at 0 K, and that moves the band edges. The shift is found here by freezing the motion. In a supercell every phonon is given its root mean square amplitude at a temperature, with a random sign, and DFT gives the levels of that one arrangement. Each pattern of signs is calculated forward and reversed, which cancels every term that is odd in the displacements, and several patterns show how much is left of the cross terms between modes. The same signs serve at every temperature. Freezing the atoms is sound between levels that lie far more than a phonon's energy apart, and is rough for closer ones.

The levels are from VASP with r²SCAN+rVV10+U at a cutoff of 500 eV. The density is summed at the one wave vector (¼, ¼, ¼) of the supercell, which can split degenerate levels a little, and the wave vectors of the band edges are added with no weight. The weighted point alone sets the Fermi level, so the occupations that VASP prints at the others mean nothing, and the edges are found by counting bands. Only differences from the same supercell at rest are used. A single edge's shift is measured from the cell's mean electrostatic potential, and only the gap's is free of that reference.

### The magnetic state

The crystal's own cell was first run in r²SCAN+rVV10+U with its moment free, at 600 eV and on a 5×5×2 mesh. VASP's last line, and its levels at the edges, were:

```
   1 F= -.27105727E+03 E0= -.27105727E+03  d E =-.889210E-60  mag=    26.0000
 spin component 2
 k-point     3 :       0.4000    0.0000    0.0000
  band No.  band energies     occupation
    140       0.4619      1.00000
    141       0.5873      1.00000
    142       2.3127      0.00000
    143       2.3243      0.00000
 spin component 1
 k-point    14 :       0.0000    0.0000    0.5000
  band No.  band energies     occupation
    166      -0.4489      1.00000
    167      -0.2340      1.00000
    168       1.7456      0.00000
    169       2.1794      0.00000
```

The moments within the atoms' spheres, in μB, are +0.34 on F, +2.52 on Mn, +2.51 on Mn, +2.45 on Mn, +3.11 on Mn, +2.52 on Mn, +2.45 on Co, +2.45 on Co and +3.02 on Co, and the gap is 1.158 eV. Every supercell is held at this cell's net moment, 26 μB for each cell in it, and takes these edges' wave vectors. The supercells' energies can't be compared with this one, as their cutoff and wave vectors differ.

### The supercells and their phonons

A displaced supercell samples only the phonons whose waves fit it, so it should be wide in every direction. Among the multiples of the cell of its size, the roundest was taken, and a smaller one to show how much the size matters.

| Supercell | Atoms | Rows, in the cell's vectors | Lengths (Å) | Volume (Å³) |
| --- | --- | --- | --- | --- |
| Main | 68 | 1 −1 0; 1 1 0; 0 0 1 | 7.20, 7.21, 15.49 | 793 |
| Small | 34 | 1 0 0; 0 1 0; 0 0 1 | 4.95, 5.23, 15.49 | 396 |

The phonons come from PET-MAD, a potential learned from r²SCAN, which is the one meant here unless another is named, by displacements of 0.02 Å at DFT's lattice. Its atoms were first relaxed, and moved by at most 0.212 Å. The modes are then laid on DFT's own positions. All of that took 76 s of wall time on 16 virtual x86-64 CPUs (AMD EPYC), loading included. The main supercell has 201 modes besides the translations, all real. Their frequencies in THz are:

```
1.07 1.30 1.93 1.96 2.35 2.81 2.94 3.05 3.23 3.27 3.29 3.33 3.35 3.40 3.45 3.48
3.52 3.57 3.62 3.63 3.66 3.72 3.83 3.96 4.00 4.27 4.39 4.43 4.44 4.47 4.57 4.68
4.79 4.95 4.99 5.04 5.08 5.28 5.38 5.48 5.59 5.63 5.68 5.80 5.85 5.86 5.90 5.92
6.00 6.04 6.05 6.10 6.14 6.15 6.21 6.25 6.32 6.34 6.40 6.41 6.50 6.51 6.57 6.62
6.63 6.69 6.83 6.89 6.91 6.94 6.95 6.97 7.03 7.06 7.12 7.16 7.25 7.33 7.41 7.42
7.59 7.63 7.85 7.89 7.91 8.02 8.03 8.08 8.13 8.23 8.23 8.34 8.40 8.45 8.47 8.62
8.66 8.69 8.78 8.79 8.84 8.91 8.93 8.96 8.99 9.06 9.12 9.15 9.36 9.49 9.52 9.62
9.69 9.73 9.75 9.85 9.91 9.92 9.96 9.98 10.00 10.01 10.10 10.13 10.16 10.39 10.41 10.71
11.18 11.42 11.63 12.02 12.19 12.19 12.28 12.28 12.48 12.62 12.63 12.74 13.03 13.12 13.17 13.19
13.41 13.50 13.74 13.82 13.84 13.93 14.05 14.07 14.18 14.19 14.24 14.31 14.38 14.43 14.48 14.50
14.60 14.72 14.82 14.85 14.87 14.94 15.02 15.17 15.18 15.36 15.45 15.49 15.50 15.57 15.57 15.63
15.64 15.69 15.73 15.82 15.82 16.28 16.30 16.34 16.35 17.14 17.16 17.18 17.19 18.04 18.07 18.33
18.34 20.39 20.50 21.38 21.50 21.62 21.82 22.07 23.01
```

A mode of angular frequency ω has the mean square amplitude σ² = (ħ/2ω) coth(ħω/2kT), in coordinates weighted by the square root of the mass. Summed over the modes, that gives each element's root mean square displacement along one axis, in pm:

| T (K) | F | Mn | Co |
| --- | --- | --- | --- |
| 0 | 6.0 | 3.7 | 3.5 |
| 75 | 6.6 | 4.3 | 4.0 |
| 150 | 7.8 | 5.3 | 4.9 |
| 300 | 10.1 | 7.1 | 6.6 |
| 600 | 14.0 | 9.9 | 9.1 |

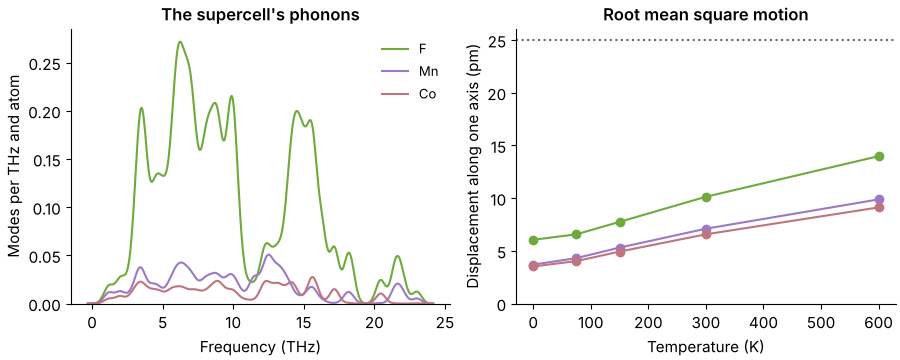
The phonons from which the supercell of 68 atoms is displaced, divided among the elements by their shares of each mode's kinetic energy (left), and each element's harmonic motion (right). Temperatures at which any element passes the dotted line aren't used.

Harmonic motion is taken as a guide only up to 25 pm, and the supercells are displaced as at 0, 300 and 600 K.

### The main supercell, of 68 atoms

At rest its 616 electrons fill 334 and 282 bands in the two spins. VASP's settings, its cycles and its levels round the gap were:

```
ENCUT = 500
EDIFF = 2.0399999999999998e-05
NBANDS = 396
ISMEAR = 0
SIGMA = 0.02
ISPIN = 2
NUPDOWN = 52
LDAU = True
LDAUL = -1 2 2
LDAUU = 0.0 2.7 3.3
METAGGA = R2SCAN
LUSE_VDW = True
BPARAM = 11.95
CPARAM = 0.0093
ISYM = -1
```

```
       N       E                     dE             d eps       ncg     rms          rms(c)
DAV:   1     0.197586627892E+05    0.19759E+05   -0.24011E+05  6660   0.268E+03
DAV:   2     0.512098509646E+04   -0.14638E+05   -0.13336E+05  6470   0.119E+03
DAV:   3     0.573292516110E+03   -0.45477E+04   -0.41649E+04  8630   0.787E+02
DAV:   4    -0.514731605111E+03   -0.10880E+04   -0.96402E+03  9520   0.502E+02
DAV:   5    -0.796491325708E+03   -0.28176E+03   -0.25442E+03  9510   0.335E+02
DAV:   6    -0.860247857588E+03   -0.63757E+02   -0.60303E+02  9520   0.195E+02    0.736E+01
DAV:   7    -0.568253681791E+03    0.29199E+03   -0.41229E+02  8540   0.195E+02    0.834E+01
DAV:   8    -0.549953849643E+03    0.18300E+02   -0.17555E+02  9280   0.133E+02    0.455E+01
DAV:   9    -0.535214106428E+03    0.14740E+02   -0.74963E+01  9360   0.112E+02    0.377E+01
DAV:  10    -0.535159316321E+03    0.54790E-01   -0.28330E+01  9310   0.703E+01    0.254E+01
DAV:  11    -0.536362087139E+03   -0.12028E+01   -0.49969E+00  8770   0.459E+01    0.163E+01
DAV:  12    -0.538442594472E+03   -0.20805E+01   -0.25407E+00  9320   0.193E+01    0.134E+01
DAV:  13    -0.540693873724E+03   -0.22513E+01   -0.34863E+00  8230   0.336E+01    0.597E+00
DAV:  14    -0.541383144514E+03   -0.68927E+00   -0.23046E+00  9480   0.154E+01    0.339E+00
DAV:  15    -0.541651724496E+03   -0.26858E+00   -0.53646E-01  9100   0.121E+01    0.192E+00
DAV:  16    -0.541721521601E+03   -0.69797E-01   -0.15311E-01  9090   0.477E+00    0.144E+00
DAV:  17    -0.541756723158E+03   -0.35202E-01   -0.73688E-02  9500   0.546E+00    0.988E-01
DAV:  18    -0.541774280878E+03   -0.17558E-01   -0.40655E-02  9500   0.346E+00    0.647E-01
DAV:  19    -0.541786414593E+03   -0.12134E-01   -0.15262E-02  9600   0.156E+00    0.559E-01
DAV:  20    -0.541800261553E+03   -0.13847E-01   -0.11338E-02  9360   0.195E+00    0.462E-01
DAV:  21    -0.541811670576E+03   -0.11409E-01   -0.86939E-03  9420   0.129E+00    0.436E-01
DAV:  22    -0.541828471106E+03   -0.16801E-01   -0.11933E-02  9150   0.224E+00    0.363E-01
DAV:  23    -0.541840785795E+03   -0.12315E-01   -0.20027E-02  9290   0.220E+00    0.322E-01
DAV:  24    -0.541847093986E+03   -0.63082E-02   -0.79392E-03  9270   0.116E+00    0.230E-01
DAV:  25    -0.541852204158E+03   -0.51102E-02   -0.62819E-03  8330   0.136E+00    0.208E-01
DAV:  26    -0.541855918364E+03   -0.37142E-02   -0.52478E-03  9000   0.894E-01    0.167E-01
DAV:  27    -0.541859091867E+03   -0.31735E-02   -0.29693E-03  7770   0.844E-01    0.147E-01
DAV:  28    -0.541861098064E+03   -0.20062E-02   -0.21541E-03  7880   0.592E-01    0.130E-01
DAV:  29    -0.541862859002E+03   -0.17609E-02   -0.12833E-03  7100   0.530E-01    0.117E-01
DAV:  30    -0.541865345939E+03   -0.24869E-02   -0.27645E-03  7230   0.937E-01    0.115E-01
DAV:  31    -0.541866912199E+03   -0.15663E-02   -0.21292E-03  7140   0.508E-01    0.986E-02
DAV:  32    -0.541868049118E+03   -0.11369E-02   -0.91533E-04  5990   0.423E-01    0.899E-02
DAV:  33    -0.541869517631E+03   -0.14685E-02   -0.13013E-03  6050   0.578E-01    0.878E-02
DAV:  34    -0.541870549091E+03   -0.10315E-02   -0.12296E-03  7080   0.426E-01    0.819E-02
DAV:  35    -0.541871046238E+03   -0.49715E-03   -0.56151E-04  6000   0.203E-01    0.759E-02
DAV:  36    -0.541871685009E+03   -0.63877E-03   -0.32144E-04  4730   0.274E-01    0.766E-02
DAV:  37    -0.541871825757E+03   -0.14075E-03   -0.18673E-04  5640   0.881E-02    0.742E-02
DAV:  38    -0.541871980692E+03   -0.15493E-03   -0.43190E-05  4220   0.759E-02    0.745E-02
DAV:  39    -0.541871746478E+03    0.23421E-03   -0.32287E-05  3980   0.120E-01    0.741E-02
DAV:  40    -0.541872169986E+03   -0.42351E-03   -0.44810E-05  4070   0.177E-01    0.753E-02
DAV:  41    -0.541871571580E+03    0.59841E-03   -0.61719E-05  4060   0.224E-01    0.754E-02
DAV:  42    -0.541873673507E+03   -0.21019E-02   -0.15337E-03  6830   0.862E-01    0.886E-02
DAV:  43    -0.541875810372E+03   -0.21369E-02   -0.39819E-03  8010   0.865E-01    0.102E-01
DAV:  44    -0.541875092841E+03    0.71753E-03   -0.77949E-04  5720   0.411E-01    0.809E-02
DAV:  45    -0.541874864815E+03    0.22803E-03   -0.28331E-04  4840   0.113E-01    0.798E-02
DAV:  46    -0.541871672790E+03    0.31920E-02   -0.26806E-03  7360   0.947E-01    0.104E-01
DAV:  47    -0.541870395313E+03    0.12775E-02   -0.24927E-03  6690   0.588E-01    0.986E-02
DAV:  48    -0.541870853002E+03   -0.45769E-03   -0.40152E-04  5730   0.697E-02    0.853E-02
DAV:  49    -0.541870882713E+03   -0.29711E-04   -0.35254E-05  3690   0.543E-02    0.844E-02
DAV:  50    -0.541872021301E+03   -0.11386E-02   -0.65780E-04  6080   0.503E-01    0.922E-02
DAV:  51    -0.541873978933E+03   -0.19576E-02   -0.40053E-03  7940   0.100E+00    0.131E-01
DAV:  52    -0.541876033574E+03   -0.20546E-02   -0.40655E-03  7850   0.933E-01    0.153E-01
DAV:  53    -0.541877602404E+03   -0.15688E-02   -0.14713E-03  6920   0.588E-01    0.159E-01
DAV:  54    -0.541879218352E+03   -0.16159E-02   -0.14239E-03  6810   0.584E-01    0.158E-01
DAV:  55    -0.541880061073E+03   -0.84272E-03   -0.78500E-04  5870   0.272E-01    0.152E-01
DAV:  56    -0.541879791445E+03    0.26963E-03   -0.15497E-04  4620   0.134E-01    0.150E-01
DAV:  57    -0.541879848406E+03   -0.56961E-04   -0.48851E-05  4160   0.123E-01    0.157E-01
DAV:  58    -0.541879931495E+03   -0.83089E-04   -0.35269E-05  3450   0.513E-02    0.158E-01
DAV:  59    -0.541879393659E+03    0.53784E-03   -0.14659E-04  4800   0.280E-01    0.142E-01
DAV:  60    -0.541879349810E+03    0.43849E-04   -0.49292E-05  3500   0.476E-02    0.145E-01
DAV:  61    -0.541879560565E+03   -0.21075E-03   -0.69236E-06  3060   0.668E-02    0.141E-01
DAV:  62    -0.541881032312E+03   -0.14717E-02   -0.82822E-04  5790   0.583E-01    0.147E-01
DAV:  63    -0.541881770603E+03   -0.73829E-03   -0.52172E-04  4890   0.234E-01    0.142E-01
DAV:  64    -0.541882531213E+03   -0.76061E-03   -0.18665E-04  4860   0.273E-01    0.124E-01
DAV:  65    -0.541884292878E+03   -0.17617E-02   -0.20257E-03  7260   0.741E-01    0.140E-01
DAV:  66    -0.541885408012E+03   -0.11151E-02   -0.13032E-03  6320   0.357E-01    0.134E-01
DAV:  67    -0.541885566772E+03   -0.15876E-03   -0.17678E-04  4880   0.121E-01    0.126E-01
DAV:  68    -0.541885996052E+03   -0.42928E-03   -0.17634E-04  4580   0.223E-01    0.134E-01
DAV:  69    -0.541887257271E+03   -0.12612E-02   -0.10923E-03  6120   0.569E-01    0.151E-01
DAV:  70    -0.541886791027E+03    0.46624E-03   -0.30590E-04  5020   0.215E-01    0.158E-01
DAV:  71    -0.541888360322E+03   -0.15693E-02   -0.18245E-03  7710   0.759E-01    0.182E-01
DAV:  72    -0.541888531961E+03   -0.17164E-03   -0.69446E-04  5580   0.143E-01    0.186E-01
DAV:  73    -0.541887977696E+03    0.55426E-03   -0.73923E-05  4310   0.176E-01    0.191E-01
DAV:  74    -0.541888114251E+03   -0.13655E-03   -0.10416E-04  4440   0.215E-01    0.207E-01
DAV:  75    -0.541888024994E+03    0.89257E-04   -0.10967E-04  4700   0.781E-02    0.213E-01
DAV:  76    -0.541887399391E+03    0.62560E-03   -0.62564E-05  3940   0.174E-01    0.219E-01
DAV:  77    -0.541887781583E+03   -0.38219E-03   -0.53432E-05  3830   0.163E-01    0.223E-01
DAV:  78    -0.541886342129E+03    0.14395E-02   -0.36420E-04  5300   0.433E-01    0.226E-01
DAV:  79    -0.541886432587E+03   -0.90458E-04   -0.16607E-04  3790   0.895E-02    0.221E-01
DAV:  80    -0.541886633063E+03   -0.20048E-03   -0.22947E-05  3400   0.710E-02    0.219E-01
DAV:  81    -0.541886134318E+03    0.49875E-03   -0.57430E-05  3890   0.152E-01    0.223E-01
DAV:  82    -0.541885949462E+03    0.18486E-03   -0.56083E-05  3670   0.778E-02    0.226E-01
DAV:  83    -0.541885296295E+03    0.65317E-03   -0.20223E-04  4520   0.257E-01    0.222E-01
DAV:  84    -0.541885016758E+03    0.27954E-03   -0.13381E-04  4110   0.123E-01    0.222E-01
DAV:  85    -0.541884987413E+03    0.29345E-04   -0.17355E-04  4930   0.585E-02    0.223E-01
DAV:  86    -0.541884850020E+03    0.13739E-03   -0.58645E-06  2730   0.439E-02    0.226E-01
DAV:  87    -0.541884189373E+03    0.66065E-03   -0.13323E-04  3920   0.196E-01    0.226E-01
DAV:  88    -0.541884251152E+03   -0.61780E-04   -0.71406E-05  4300   0.327E-02    0.227E-01
DAV:  89    -0.541884212385E+03    0.38767E-04   -0.65796E-06  2760   0.352E-02    0.228E-01
DAV:  90    -0.541884083858E+03    0.12853E-03   -0.12212E-05  2920   0.583E-02    0.226E-01
DAV:  91    -0.541883904105E+03    0.17975E-03   -0.32313E-05  3260   0.794E-02    0.223E-01
DAV:  92    -0.541879839337E+03    0.40648E-02   -0.12824E-02  9100   0.202E+00    0.155E-01
DAV:  93    -0.541881814147E+03   -0.19748E-02   -0.35433E-03  8840   0.244E-01    0.924E-02
DAV:  94    -0.541881957172E+03   -0.14302E-03   -0.24576E-04  5640   0.104E-01    0.879E-02
DAV:  95    -0.541881937136E+03    0.20035E-04   -0.38881E-05  4010   0.434E-02
   1 F= -.54188194E+03 E0= -.54188194E+03  d E =-.388527E-89  mag=    51.9998
```

```
 spin component 2
 k-point     2 :       0.4000    0.4000    0.0000
  band No.  band energies     occupation
    277       0.4483      1.00000
    278       0.4738      1.00000
    279       0.4944      1.00000
    280       0.5189      1.00000
    281       0.5543      1.00000
    282       0.5886      1.00000
    283       2.3150      0.00000
    284       2.3220      0.00000
    285       2.3250      0.00000
    286       2.3313      0.00000
    287       2.9781      0.00000
    288       2.9850      0.00000
 spin component 1
 k-point     3 :       0.0000    0.0000   -0.5000
  band No.  band energies     occupation
    329      -0.5062      1.00000
    330      -0.4872      1.00000
    331      -0.4462      1.00000
    332      -0.4221      1.00000
    333      -0.2289      1.00000
    334       0.0773      1.00000
    335       1.6854      0.00000
    336       1.7456      0.00000
    337       1.9492      0.00000
    338       1.9593      0.00000
    339       2.1831      0.00000
    340       2.2515      0.00000
```
The first 8 valence levels, from the gap outwards: 0.5886 0.5543 0.5189 0.4944 0.4738 0.4483 0.4203 0.3817

In the supercell's zone the valence edge lies at (0.4, 0.4, 0) in spin 2, and the conduction edge at (0, 0, −0.5) in spin 1. The gap at rest is 1.6854 − 0.5886 = 1.0968 eV, the energy is −541.8819 eV, and the root mean square force 0.121 eV/Å.

Vibrations mix levels that are closer than a phonon's energy, which here reaches 95 meV. So each edge is followed as the mean of a group of levels, cut off at the widest spacing that starts within 95 meV of the edge and ends beyond 35 meV. That is the mean of 2 levels within 0.034 eV for the valence edge, at 0.5715 eV, and the mean of 2 levels within 0.060 eV for the conduction edge, at 1.7155 eV. Their separation at rest is 1.1441 eV, and its change is taken as the gap's shift.

#### Main supercell at 0 K

Pattern 1, forward: 73 cycles, energy −539.8338 eV, root mean square force 0.728 eV/Å.

```
 spin component 2
 k-point     2 :       0.4000    0.4000    0.0000
  band No.  band energies     occupation
    277       0.4109      1.00000
    278       0.4419      1.00000
    279       0.5377      1.00000
    280       0.6396      1.00000
    281       0.7409      1.00000
    282       0.8274      1.00000
    283       2.1239      0.00000
    284       2.1425      0.00000
    285       2.2293      0.00000
    286       2.2748      0.00000
    287       2.7881      0.00000
    288       2.8112      0.00000
 spin component 1
 k-point     3 :       0.0000    0.0000   -0.5000
  band No.  band energies     occupation
    329      -0.4544      1.00000
    330      -0.4373      1.00000
    331      -0.3746      1.00000
    332      -0.1860      1.00000
    333      -0.1518      1.00000
    334       0.1269      1.00000
    335       1.5552      0.00000
    336       1.6899      0.00000
    337       1.8671      0.00000
    338       1.9246      0.00000
    339       2.0367      0.00000
    340       2.2519      0.00000
```
The first 8 valence levels, from the gap outwards: 0.8274 0.7409 0.6396 0.5377 0.4419 0.4109 0.3881 0.3080

Pattern 1, reversed: 41 cycles, energy −539.8045 eV, root mean square force 0.772 eV/Å.

```
 spin component 2
 k-point     2 :       0.4000    0.4000    0.0000
  band No.  band energies     occupation
    277       0.3997      1.00000
    278       0.4543      1.00000
    279       0.4712      1.00000
    280       0.5152      1.00000
    281       0.5458      1.00000
    282       0.5607      1.00000
    283       2.4257      0.00000
    284       2.4590      0.00000
    285       2.4741      0.00000
    286       2.4995      0.00000
    287       3.0429      0.00000
    288       3.1366      0.00000
 spin component 1
 k-point     3 :       0.0000    0.0000   -0.5000
  band No.  band energies     occupation
    329      -0.3752      1.00000
    330      -0.3322      1.00000
    331      -0.2671      1.00000
    332      -0.2510      1.00000
    333      -0.1637      1.00000
    334       0.1128      1.00000
    335       1.6765      0.00000
    336       1.6947      0.00000
    337       1.9144      0.00000
    338       1.9386      0.00000
    339       2.0759      0.00000
    340       2.2163      0.00000
```
The first 8 valence levels, from the gap outwards: 0.5607 0.5458 0.5152 0.4712 0.4543 0.3997 0.2435 0.1843

Pattern 2, forward: 62 cycles, energy −539.7453 eV, root mean square force 0.760 eV/Å.

```
 spin component 2
 k-point     2 :       0.4000    0.4000    0.0000
  band No.  band energies     occupation
    277       0.4985      1.00000
    278       0.5280      1.00000
    279       0.5542      1.00000
    280       0.5902      1.00000
    281       0.6239      1.00000
    282       0.6430      1.00000
    283       1.9793      0.00000
    284       2.0149      0.00000
    285       2.2793      0.00000
    286       2.2984      0.00000
    287       2.5962      0.00000
    288       2.9473      0.00000
 spin component 1
 k-point     3 :       0.0000    0.0000   -0.5000
  band No.  band energies     occupation
    329      -0.4722      1.00000
    330      -0.4363      1.00000
    331      -0.4184      1.00000
    332      -0.2423      1.00000
    333      -0.1390      1.00000
    334       0.2471      1.00000
    335       1.4865      0.00000
    336       1.5736      0.00000
    337       1.7736      0.00000
    338       2.0864      0.00000
    339       2.2221      0.00000
    340       2.2616      0.00000
```
The first 8 valence levels, from the gap outwards: 0.6430 0.6239 0.5902 0.5542 0.5280 0.4985 0.3687 0.3183

Pattern 2, reversed: 48 cycles, energy −539.8046 eV, root mean square force 0.703 eV/Å.

```
 spin component 2
 k-point     2 :       0.4000    0.4000    0.0000
  band No.  band energies     occupation
    277       0.3732      1.00000
    278       0.4355      1.00000
    279       0.5231      1.00000
    280       0.5391      1.00000
    281       0.5929      1.00000
    282       0.6146      1.00000
    283       2.3332      0.00000
    284       2.3505      0.00000
    285       2.6277      0.00000
    286       2.6626      0.00000
    287       2.9512      0.00000
    288       3.2102      0.00000
 spin component 1
 k-point     3 :       0.0000    0.0000   -0.5000
  band No.  band energies     occupation
    329      -0.4453      1.00000
    330      -0.4270      1.00000
    331      -0.3796      1.00000
    332      -0.3181      1.00000
    333      -0.3034      1.00000
    334       0.0485      1.00000
    335       1.6097      0.00000
    336       1.7151      0.00000
    337       1.8489      0.00000
    338       1.9313      0.00000
    339       2.1026      0.00000
    340       2.1909      0.00000
```
The first 8 valence levels, from the gap outwards: 0.6146 0.5929 0.5391 0.5231 0.4355 0.3732 0.3547 0.3125

Pattern 3, forward: 99 cycles, energy −539.7750 eV, root mean square force 0.733 eV/Å.

```
 spin component 2
 k-point     2 :       0.4000    0.4000    0.0000
  band No.  band energies     occupation
    277       0.3817      1.00000
    278       0.3947      1.00000
    279       0.4198      1.00000
    280       0.4755      1.00000
    281       0.6652      1.00000
    282       0.7120      1.00000
    283       2.3528      0.00000
    284       2.4033      0.00000
    285       2.5424      0.00000
    286       2.5977      0.00000
    287       2.9993      0.00000
    288       3.2398      0.00000
 spin component 1
 k-point     3 :       0.0000    0.0000   -0.5000
  band No.  band energies     occupation
    329      -0.5039      1.00000
    330      -0.4551      1.00000
    331      -0.4193      1.00000
    332      -0.2919      1.00000
    333      -0.2164      1.00000
    334       0.0816      1.00000
    335       1.6700      0.00000
    336       1.7036      0.00000
    337       1.9856      0.00000
    338       2.0078      0.00000
    339       2.1883      0.00000
    340       2.3339      0.00000
```
The first 8 valence levels, from the gap outwards: 0.7120 0.6652 0.4755 0.4198 0.3947 0.3817 0.3629 0.3435

Pattern 3, reversed: 81 cycles, energy −539.8077 eV, root mean square force 0.710 eV/Å.

```
 spin component 2
 k-point     2 :       0.4000    0.4000    0.0000
  band No.  band energies     occupation
    277       0.5092      1.00000
    278       0.5677      1.00000
    279       0.5742      1.00000
    280       0.5854      1.00000
    281       0.6205      1.00000
    282       0.6479      1.00000
    283       2.1033      0.00000
    284       2.1761      0.00000
    285       2.2358      0.00000
    286       2.2928      0.00000
    287       2.7413      0.00000
    288       2.9026      0.00000
 spin component 1
 k-point     3 :       0.0000    0.0000   -0.5000
  band No.  band energies     occupation
    329      -0.4080      1.00000
    330      -0.3922      1.00000
    331      -0.3274      1.00000
    332      -0.2883      1.00000
    333      -0.1926      1.00000
    334       0.1932      1.00000
    335       1.5319      0.00000
    336       1.7137      0.00000
    337       1.7948      0.00000
    338       1.8403      0.00000
    339       2.1058      0.00000
    340       2.1494      0.00000
```
The first 8 valence levels, from the gap outwards: 0.6479 0.6205 0.5854 0.5742 0.5677 0.5092 0.3193 0.2554

| Pattern | Separation, forward (eV) | Reversed (eV) | Their mean (eV) | Less that at rest (meV) | Valence edge's shift (meV) | Conduction edge's shift (meV) |
| --- | --- | --- | --- | --- | --- | --- |
| 1 | 0.8384 | 1.1323 | 0.9854 | −158.7 | +97.3 | −61.4 |
| 2 | 0.8966 | 1.0586 | 0.9776 | −166.4 | +47.2 | −119.3 |
| 3 | 0.9982 | 0.9886 | 0.9934 | −150.7 | +89.9 | −60.7 |

The mean shift of the gap is −158.6 meV, with a standard error of 4.6 meV over the 3 patterns.

#### Main supercell at 300 K

Pattern 1, forward: 58 cycles, energy −538.7321 eV, root mean square force 0.787 eV/Å.

```
 spin component 2
 k-point     2 :       0.4000    0.4000    0.0000
  band No.  band energies     occupation
    277       0.3616      1.00000
    278       0.4125      1.00000
    279       0.5796      1.00000
    280       0.6458      1.00000
    281       0.7882      1.00000
    282       0.8643      1.00000
    283       2.0930      0.00000
    284       2.1261      0.00000
    285       2.2074      0.00000
    286       2.2952      0.00000
    287       2.7588      0.00000
    288       2.7759      0.00000
 spin component 1
 k-point     3 :       0.0000    0.0000   -0.5000
  band No.  band energies     occupation
    329      -0.4502      1.00000
    330      -0.4072      1.00000
    331      -0.3407      1.00000
    332      -0.2355      1.00000
    333      -0.0800      1.00000
    334       0.0512      1.00000
    335       1.4493      0.00000
    336       1.6516      0.00000
    337       1.8119      0.00000
    338       1.8723      0.00000
    339       1.9622      0.00000
    340       2.2070      0.00000
```
The first 8 valence levels, from the gap outwards: 0.8643 0.7882 0.6458 0.5796 0.4125 0.3616 0.3363 0.2846

Pattern 1, reversed: 61 cycles, energy −538.6098 eV, root mean square force 0.888 eV/Å.

```
 spin component 2
 k-point     2 :       0.4000    0.4000    0.0000
  band No.  band energies     occupation
    277       0.3395      1.00000
    278       0.4186      1.00000
    279       0.4601      1.00000
    280       0.4890      1.00000
    281       0.5018      1.00000
    282       0.5525      1.00000
    283       2.4627      0.00000
    284       2.4899      0.00000
    285       2.5038      0.00000
    286       2.5226      0.00000
    287       3.0341      0.00000
    288       3.1483      0.00000
 spin component 1
 k-point     3 :       0.0000    0.0000   -0.5000
  band No.  band energies     occupation
    329      -0.3784      1.00000
    330      -0.2607      1.00000
    331      -0.2051      1.00000
    332      -0.1479      1.00000
    333      -0.0999      1.00000
    334       0.1480      1.00000
    335       1.6388      0.00000
    336       1.6821      0.00000
    337       1.8711      0.00000
    338       1.9120      0.00000
    339       2.0179      0.00000
    340       2.1804      0.00000
```
The first 8 valence levels, from the gap outwards: 0.5525 0.5018 0.4890 0.4601 0.4186 0.3395 0.2116 0.1138

Pattern 2, forward: 60 cycles, energy −538.1540 eV, root mean square force 0.843 eV/Å.

```
 spin component 2
 k-point     2 :       0.4000    0.4000    0.0000
  band No.  band energies     occupation
    277       0.5713      1.00000
    278       0.6025      1.00000
    279       0.6745      1.00000
    280       0.6778      1.00000
    281       0.7496      1.00000
    282       0.8190      1.00000
    283       1.9315      0.00000
    284       1.9816      0.00000
    285       2.3010      0.00000
    286       2.3342      0.00000
    287       2.5308      0.00000
    288       2.9899      0.00000
 spin component 1
 k-point     3 :       0.0000    0.0000   -0.5000
  band No.  band energies     occupation
    329      -0.4477      1.00000
    330      -0.4155      1.00000
    331      -0.3771      1.00000
    332      -0.1972      1.00000
    333      -0.1609      1.00000
    334       0.2153      1.00000
    335       1.4046      0.00000
    336       1.4937      0.00000
    337       1.6495      0.00000
    338       2.0087      0.00000
    339       2.1689      0.00000
    340       2.1989      0.00000
```
The first 8 valence levels, from the gap outwards: 0.8190 0.7496 0.6778 0.6745 0.6025 0.5713 0.3585 0.2922

Pattern 2, reversed: 69 cycles, energy −538.2641 eV, root mean square force 0.792 eV/Å.

```
 spin component 2
 k-point     2 :       0.4000    0.4000    0.0000
  band No.  band energies     occupation
    277       0.4086      1.00000
    278       0.4253      1.00000
    279       0.6391      1.00000
    280       0.6621      1.00000
    281       0.6987      1.00000
    282       0.7555      1.00000
    283       2.3086      0.00000
    284       2.3219      0.00000
    285       2.6558      0.00000
    286       2.6986      0.00000
    287       2.9153      0.00000
    288       3.1909      0.00000
 spin component 1
 k-point     3 :       0.0000    0.0000   -0.5000
  band No.  band energies     occupation
    329      -0.3928      1.00000
    330      -0.3595      1.00000
    331      -0.3183      1.00000
    332      -0.2908      1.00000
    333      -0.2551      1.00000
    334       0.1159      1.00000
    335       1.6073      0.00000
    336       1.7108      0.00000
    337       1.8194      0.00000
    338       1.9257      0.00000
    339       2.1123      0.00000
    340       2.1671      0.00000
```
The first 8 valence levels, from the gap outwards: 0.7555 0.6987 0.6621 0.6391 0.4253 0.4086 0.3305 0.2694

Pattern 3, forward: 76 cycles, energy −538.3997 eV, root mean square force 0.829 eV/Å.

```
 spin component 2
 k-point     2 :       0.4000    0.4000    0.0000
  band No.  band energies     occupation
    277       0.3997      1.00000
    278       0.4103      1.00000
    279       0.4327      1.00000
    280       0.4498      1.00000
    281       0.7117      1.00000
    282       0.8509      1.00000
    283       2.3457      0.00000
    284       2.4033      0.00000
    285       2.5740      0.00000
    286       2.6415      0.00000
    287       2.9833      0.00000
    288       3.2670      0.00000
 spin component 1
 k-point     3 :       0.0000    0.0000   -0.5000
  band No.  band energies     occupation
    329      -0.4833      1.00000
    330      -0.4357      1.00000
    331      -0.3942      1.00000
    332      -0.3336      1.00000
    333      -0.2172      1.00000
    334       0.0932      1.00000
    335       1.6577      0.00000
    336       1.6883      0.00000
    337       1.9628      0.00000
    338       2.0071      0.00000
    339       2.1724      0.00000
    340       2.3238      0.00000
```
The first 8 valence levels, from the gap outwards: 0.8509 0.7117 0.4498 0.4327 0.4103 0.3997 0.3816 0.3442

Pattern 3, reversed: 56 cycles, energy −538.5152 eV, root mean square force 0.818 eV/Å.

```
 spin component 2
 k-point     2 :       0.4000    0.4000    0.0000
  band No.  band energies     occupation
    277       0.4936      1.00000
    278       0.5176      1.00000
    279       0.5918      1.00000
    280       0.6232      1.00000
    281       0.6591      1.00000
    282       0.7183      1.00000
    283       2.0713      0.00000
    284       2.1519      0.00000
    285       2.2243      0.00000
    286       2.3049      0.00000
    287       2.6862      0.00000
    288       2.8989      0.00000
 spin component 1
 k-point     3 :       0.0000    0.0000   -0.5000
  band No.  band energies     occupation
    329      -0.3823      1.00000
    330      -0.3567      1.00000
    331      -0.2881      1.00000
    332      -0.2503      1.00000
    333      -0.1870      1.00000
    334       0.2168      1.00000
    335       1.4811      0.00000
    336       1.6635      0.00000
    337       1.7066      0.00000
    338       1.7580      0.00000
    339       2.0452      0.00000
    340       2.0800      0.00000
```
The first 8 valence levels, from the gap outwards: 0.7183 0.6591 0.6232 0.5918 0.5176 0.4936 0.2535 0.2136

| Pattern | Separation, forward (eV) | Reversed (eV) | Their mean (eV) | Less that at rest (meV) | Valence edge's shift (meV) | Conduction edge's shift (meV) |
| --- | --- | --- | --- | --- | --- | --- |
| 1 | 0.7242 | 1.1333 | 0.9288 | −215.3 | +105.2 | −110.0 |
| 2 | 0.6648 | 0.9320 | 0.7984 | −345.7 | +184.3 | −161.4 |
| 3 | 0.8917 | 0.8836 | 0.8877 | −256.4 | +163.6 | −92.8 |

The mean shift of the gap is −272.4 meV, with a standard error of 38.5 meV over the 3 patterns.

#### Main supercell at 600 K

Pattern 1, forward: 79 cycles, energy −536.4823 eV, root mean square force 0.970 eV/Å.

```
 spin component 2
 k-point     2 :       0.4000    0.4000    0.0000
  band No.  band energies     occupation
    277       0.3503      1.00000
    278       0.3664      1.00000
    279       0.5998      1.00000
    280       0.6731      1.00000
    281       0.8463      1.00000
    282       0.8885      1.00000
    283       2.0113      0.00000
    284       2.0653      0.00000
    285       2.1757      0.00000
    286       2.2987      0.00000
    287       2.6657      0.00000
    288       2.7020      0.00000
 spin component 1
 k-point     3 :       0.0000    0.0000   -0.5000
  band No.  band energies     occupation
    329      -0.4185      1.00000
    330      -0.3594      1.00000
    331      -0.2651      1.00000
    332      -0.2595      1.00000
    333       0.0019      1.00000
    334       0.0195      1.00000
    335       1.3088      0.00000
    336       1.5961      0.00000
    337       1.7366      0.00000
    338       1.7933      0.00000
    339       1.8585      0.00000
    340       2.0477      0.00000
```
The first 8 valence levels, from the gap outwards: 0.8885 0.8463 0.6731 0.5998 0.3664 0.3503 0.2529 0.2025

Pattern 1, reversed: 64 cycles, energy −536.1396 eV, root mean square force 1.171 eV/Å.

```
 spin component 2
 k-point     2 :       0.4000    0.4000    0.0000
  band No.  band energies     occupation
    277       0.2800      1.00000
    278       0.3839      1.00000
    279       0.4465      1.00000
    280       0.4582      1.00000
    281       0.4929      1.00000
    282       0.5430      1.00000
    283       2.5119      0.00000
    284       2.5269      0.00000
    285       2.5543      0.00000
    286       2.5878      0.00000
    287       3.0019      0.00000
    288       3.1681      0.00000
 spin component 1
 k-point     3 :       0.0000    0.0000   -0.5000
  band No.  band energies     occupation
    329      -0.3342      1.00000
    330      -0.1499      1.00000
    331      -0.1469      1.00000
    332      -0.0109      1.00000
    333       0.0425      1.00000
    334       0.1917      1.00000
    335       1.5589      0.00000
    336       1.6512      0.00000
    337       1.8261      0.00000
    338       1.8718      0.00000
    339       1.9419      0.00000
    340       2.1104      0.00000
```
The first 8 valence levels, from the gap outwards: 0.5430 0.4929 0.4582 0.4465 0.3839 0.2800 0.1516 0.0626

Pattern 2, forward: 58 cycles, energy −535.8532 eV, root mean square force 1.053 eV/Å.

```
 spin component 2
 k-point     2 :       0.4000    0.4000    0.0000
  band No.  band energies     occupation
    277       0.4740      1.00000
    278       0.4951      1.00000
    279       0.5634      1.00000
    280       0.6065      1.00000
    281       0.6917      1.00000
    282       0.7578      1.00000
    283       1.8723      0.00000
    284       1.9454      0.00000
    285       2.2704      0.00000
    286       2.3202      0.00000
    287       2.4669      0.00000
    288       2.9501      0.00000
 spin component 1
 k-point     3 :       0.0000    0.0000   -0.5000
  band No.  band energies     occupation
    329      -0.3916      1.00000
    330      -0.3781      1.00000
    331      -0.3322      1.00000
    332      -0.2297      1.00000
    333      -0.1241      1.00000
    334       0.2559      1.00000
    335       1.2827      0.00000
    336       1.3771      0.00000
    337       1.5775      0.00000
    338       2.0045      0.00000
    339       2.1049      0.00000
    340       2.1331      0.00000
```
The first 8 valence levels, from the gap outwards: 0.7578 0.6917 0.6065 0.5634 0.4951 0.4740 0.4555 0.3127

Pattern 2, reversed: 127 cycles, energy −536.0171 eV, root mean square force 1.012 eV/Å.

```
 spin component 2
 k-point     2 :       0.4000    0.4000    0.0000
  band No.  band energies     occupation
    277       0.3885      1.00000
    278       0.4539      1.00000
    279       0.5022      1.00000
    280       0.5186      1.00000
    281       0.5828      1.00000
    282       0.7257      1.00000
    283       2.2165      0.00000
    284       2.2332      0.00000
    285       2.7327      0.00000
    286       2.7701      0.00000
    287       2.7930      0.00000
    288       3.2544      0.00000
 spin component 1
 k-point     3 :       0.0000    0.0000   -0.5000
  band No.  band energies     occupation
    329      -0.3563      1.00000
    330      -0.3043      1.00000
    331      -0.2967      1.00000
    332      -0.2661      1.00000
    333      -0.1733      1.00000
    334       0.1999      1.00000
    335       1.5611      0.00000
    336       1.6046      0.00000
    337       1.8098      0.00000
    338       1.8712      0.00000
    339       2.0789      0.00000
    340       2.2180      0.00000
```
The first 8 valence levels, from the gap outwards: 0.7257 0.5828 0.5186 0.5022 0.4539 0.3885 0.3093 0.2665

Pattern 3, forward: 76 cycles, energy −536.1679 eV, root mean square force 1.061 eV/Å.

```
 spin component 2
 k-point     2 :       0.4000    0.4000    0.0000
  band No.  band energies     occupation
    277       0.3349      1.00000
    278       0.3625      1.00000
    279       0.3793      1.00000
    280       0.4221      1.00000
    281       0.6203      1.00000
    282       0.8114      1.00000
    283       2.3647      0.00000
    284       2.4339      0.00000
    285       2.6631      0.00000
    286       2.7508      0.00000
    287       3.0012      0.00000
    288       3.2236      0.00000
 spin component 1
 k-point     3 :       0.0000    0.0000   -0.5000
  band No.  band energies     occupation
    329      -0.4610      1.00000
    330      -0.3915      1.00000
    331      -0.3461      1.00000
    332      -0.2671      1.00000
    333      -0.1615      1.00000
    334       0.1305      1.00000
    335       1.6102      0.00000
    336       1.6472      0.00000
    337       1.9096      0.00000
    338       1.9660      0.00000
    339       2.1349      0.00000
    340       2.3214      0.00000
```
The first 8 valence levels, from the gap outwards: 0.8114 0.6203 0.4221 0.3793 0.3625 0.3349 0.2928 0.2049

Pattern 3, reversed: 12 cycles, energy −535.9544 eV, root mean square force 1.058 eV/Å.

```
 spin component 2
 k-point     2 :       0.4000    0.4000    0.0000
  band No.  band energies     occupation
    277       0.5021      1.00000
    278       0.5316      1.00000
    279       0.5815      1.00000
    280       0.6284      1.00000
    281       0.6719      1.00000
    282       0.7670      1.00000
    283       2.0222      0.00000
    284       2.1212      0.00000
    285       2.1723      0.00000
    286       2.2498      0.00000
    287       2.6204      0.00000
    288       2.8037      0.00000
 spin component 1
 k-point     3 :       0.0000    0.0000   -0.5000
  band No.  band energies     occupation
    329      -0.3222      1.00000
    330      -0.2852      1.00000
    331      -0.2239      1.00000
    332      -0.1717      1.00000
    333      -0.1550      1.00000
    334       0.2650      1.00000
    335       1.3816      0.00000
    336       1.5733      0.00000
    337       1.6095      0.00000
    338       1.6962      0.00000
    339       1.9846      0.00000
    340       2.0442      0.00000
```
The first 8 valence levels, from the gap outwards: 0.7670 0.6719 0.6284 0.5815 0.5316 0.5021 0.2037 0.1448

| Pattern | Separation, forward (eV) | Reversed (eV) | Their mean (eV) | Less that at rest (meV) | Valence edge's shift (meV) | Conduction edge's shift (meV) |
| --- | --- | --- | --- | --- | --- | --- |
| 1 | 0.5851 | 1.0871 | 0.8361 | −308.0 | +121.2 | −186.7 |
| 2 | 0.6051 | 0.9286 | 0.7669 | −377.2 | +118.0 | −259.1 |
| 3 | 0.9129 | 0.7580 | 0.8354 | −308.6 | +146.2 | −162.4 |

The mean shift of the gap is −331.3 meV, with a standard error of 23.0 meV over the 3 patterns.

### The small supercell, of 34 atoms

At rest its 308 electrons fill 167 and 141 bands in the two spins. VASP's settings, its cycles and its levels round the gap were:

```
ENCUT = 500
EDIFF = 1.0199999999999999e-05
NBANDS = 198
ISMEAR = 0
SIGMA = 0.02
ISPIN = 2
NUPDOWN = 26
LDAU = True
LDAUL = -1 2 2
LDAUU = 0.0 2.7 3.3
METAGGA = R2SCAN
LUSE_VDW = True
BPARAM = 11.95
CPARAM = 0.0093
ISYM = -1
```

```
       N       E                     dE             d eps       ncg     rms          rms(c)
DAV:   1     0.903432494008E+04    0.90343E+04   -0.12870E+05  3536   0.268E+03
DAV:   2     0.214119064212E+04   -0.68931E+04   -0.62749E+04  3344   0.118E+03
DAV:   3     0.104455815082E+03   -0.20367E+04   -0.18802E+04  4504   0.760E+02
DAV:   4    -0.328558015086E+03   -0.43301E+03   -0.38995E+03  4752   0.436E+02
DAV:   5    -0.418998118831E+03   -0.90440E+02   -0.82476E+02  4720   0.279E+02
DAV:   6    -0.436300274446E+03   -0.17302E+02   -0.16649E+02  4784   0.147E+02    0.530E+01
DAV:   7    -0.285473805421E+03    0.15083E+03   -0.18547E+02  4464   0.176E+02    0.591E+01
DAV:   8    -0.274990401677E+03    0.10483E+02   -0.11816E+02  4592   0.123E+02    0.320E+01
DAV:   9    -0.267758429028E+03    0.72320E+01   -0.33677E+01  4624   0.104E+02    0.253E+01
DAV:  10    -0.267781187484E+03   -0.22758E-01   -0.14286E+01  4624   0.665E+01    0.139E+01
DAV:  11    -0.269363878062E+03   -0.15827E+01   -0.16808E+00  4552   0.273E+01    0.109E+01
DAV:  12    -0.270363452578E+03   -0.99957E+00   -0.21256E+00  4360   0.354E+01    0.546E+00
DAV:  13    -0.270608938677E+03   -0.24549E+00   -0.10633E+00  4704   0.181E+01    0.308E+00
DAV:  14    -0.270794967757E+03   -0.18603E+00   -0.36890E-01  4728   0.150E+01    0.137E+00
DAV:  15    -0.270814528337E+03   -0.19561E-01   -0.11589E-01  4744   0.661E+00    0.809E-01
DAV:  16    -0.270827964649E+03   -0.13436E-01   -0.31153E-02  4760   0.263E+00    0.569E-01
DAV:  17    -0.270834051946E+03   -0.60873E-02   -0.89510E-03  4392   0.224E+00    0.361E-01
DAV:  18    -0.270835953243E+03   -0.19013E-02   -0.64403E-03  4544   0.158E+00    0.226E-01
DAV:  19    -0.270837671601E+03   -0.17184E-02   -0.19787E-03  4704   0.900E-01    0.212E-01
DAV:  20    -0.270840335737E+03   -0.26641E-02   -0.14057E-03  4624   0.883E-01    0.197E-01
DAV:  21    -0.270840911749E+03   -0.57601E-03   -0.43563E-04  4416   0.233E-01    0.195E-01
DAV:  22    -0.270840589406E+03    0.32234E-03   -0.28271E-05  2256   0.107E-01    0.194E-01
DAV:  23    -0.270840348391E+03    0.24102E-03   -0.70307E-06  1736   0.640E-02    0.195E-01
DAV:  24    -0.270841667010E+03   -0.13186E-02   -0.56651E-05  2304   0.318E-01    0.196E-01
DAV:  25    -0.270823914163E+03    0.17753E-01   -0.98081E-03  4464   0.337E+00    0.235E-01
DAV:  26    -0.270824387337E+03   -0.47317E-03   -0.71540E-03  4568   0.989E-01    0.200E-01
DAV:  27    -0.270825970860E+03   -0.15835E-02   -0.36276E-04  3864   0.200E-01    0.178E-01
DAV:  28    -0.270817588372E+03    0.83825E-02   -0.60649E-03  4296   0.238E+00    0.201E-01
DAV:  29    -0.270819086201E+03   -0.14978E-02   -0.31505E-03  4208   0.619E-01    0.149E-01
DAV:  30    -0.270818209665E+03    0.87654E-03   -0.16387E-03  4000   0.131E+00    0.116E-01
DAV:  31    -0.270817282828E+03    0.92684E-03   -0.27845E-03  4368   0.108E+00    0.111E-01
DAV:  32    -0.270817668472E+03   -0.38564E-03   -0.96834E-04  3488   0.655E-01    0.883E-02
DAV:  33    -0.270818063701E+03   -0.39523E-03   -0.10147E-03  4224   0.797E-01    0.740E-02
DAV:  34    -0.270818418464E+03   -0.35476E-03   -0.44256E-04  3512   0.309E-01    0.616E-02
DAV:  35    -0.270818544200E+03   -0.12574E-03   -0.10059E-04  2544   0.238E-01    0.472E-02
DAV:  36    -0.270818663933E+03   -0.11973E-03   -0.91338E-05  2416   0.256E-01    0.439E-02
DAV:  37    -0.270818802790E+03   -0.13886E-03   -0.83139E-05  2664   0.182E-01    0.436E-02
DAV:  38    -0.270818830892E+03   -0.28102E-04   -0.94025E-05  2792   0.768E-02    0.420E-02
DAV:  39    -0.270818825953E+03    0.49387E-05   -0.58215E-06  1576   0.447E-02
   1 F= -.27081883E+03 E0= -.27081883E+03  d E =-.216478E-17  mag=    26.0001
```

```
 spin component 2
 k-point     2 :       0.4000    0.0000    0.0000
  band No.  band energies     occupation
    136      -1.1576      1.00000
    137      -1.1188      1.00000
    138       0.4839      1.00000
    139       0.5263      1.00000
    140       0.5594      1.00000
    141       0.6392      1.00000
    142       2.2560      0.00000
    143       2.3358      0.00000
    144       2.9634      0.00000
    145       3.3126      0.00000
    146       3.3792      0.00000
    147       3.4215      0.00000
 spin component 1
 k-point     3 :       0.0000    0.0000   -0.5000
  band No.  band energies     occupation
    162      -0.7561      1.00000
    163      -0.6140      1.00000
    164      -0.5620      1.00000
    165      -0.4860      1.00000
    166      -0.4531      1.00000
    167      -0.2809      1.00000
    168       1.7939      0.00000
    169       2.2173      0.00000
    170       2.5161      0.00000
    171       2.6792      0.00000
    172       2.6971      0.00000
    173       2.7194      0.00000
```

In the supercell's zone the valence edge lies at (0.4, 0, 0) in spin 2, and the conduction edge at (0, 0, −0.5) in spin 1. The gap at rest is 1.7939 − 0.6392 = 1.1547 eV, the energy is −270.8188 eV, and the root mean square force 0.087 eV/Å.

Vibrations mix levels that are closer than a phonon's energy, which here reaches 95 meV. So each edge is followed as the mean of a group of levels, cut off at the widest spacing that starts within 95 meV of the edge and ends beyond 35 meV. That is one level for the valence edge, at 0.6392 eV, and one level for the conduction edge, at 1.7939 eV. Their separation at rest is 1.1547 eV, and its change is taken as the gap's shift.

#### Small supercell at 300 K

Pattern 1, forward: 48 cycles, energy −269.2563 eV, root mean square force 0.762 eV/Å.

```
 spin component 2
 k-point     2 :       0.4000    0.0000    0.0000
  band No.  band energies     occupation
    136      -1.1923      1.00000
    137      -1.0777      1.00000
    138       0.1110      1.00000
    139       0.1415      1.00000
    140       0.7754      1.00000
    141       0.9108      1.00000
    142       2.2096      0.00000
    143       2.2914      0.00000
    144       2.9259      0.00000
    145       3.2482      0.00000
    146       3.2778      0.00000
    147       3.3552      0.00000
 spin component 1
 k-point     3 :       0.0000    0.0000   -0.5000
  band No.  band energies     occupation
    162      -0.6780      1.00000
    163      -0.5603      1.00000
    164      -0.5126      1.00000
    165      -0.4414      1.00000
    166      -0.3182      1.00000
    167      -0.2082      1.00000
    168       1.3985      0.00000
    169       2.2499      0.00000
    170       2.3086      0.00000
    171       2.5679      0.00000
    172       2.6051      0.00000
    173       2.7913      0.00000
```

Pattern 1, reversed: 98 cycles, energy −269.2250 eV, root mean square force 0.863 eV/Å.

```
 spin component 2
 k-point     2 :       0.4000    0.0000    0.0000
  band No.  band energies     occupation
    136      -0.6966      1.00000
    137      -0.4642      1.00000
    138       0.1230      1.00000
    139       0.1769      1.00000
    140       0.4389      1.00000
    141       0.5959      1.00000
    142       2.4179      0.00000
    143       2.5120      0.00000
    144       3.0906      0.00000
    145       3.2792      0.00000
    146       3.3029      0.00000
    147       3.3553      0.00000
 spin component 1
 k-point     3 :       0.0000    0.0000   -0.5000
  band No.  band energies     occupation
    162      -0.7526      1.00000
    163      -0.5306      1.00000
    164      -0.3623      1.00000
    165      -0.2762      1.00000
    166      -0.1434      1.00000
    167      -0.0407      1.00000
    168       1.7045      0.00000
    169       2.0945      0.00000
    170       2.2356      0.00000
    171       2.5809      0.00000
    172       2.8216      0.00000
    173       2.8392      0.00000
```

Pattern 2, forward: 49 cycles, energy −268.8754 eV, root mean square force 0.936 eV/Å.

```
 spin component 2
 k-point     2 :       0.4000    0.0000    0.0000
  band No.  band energies     occupation
    136      -0.8622      1.00000
    137      -0.7506      1.00000
    138       0.5750      1.00000
    139       0.6074      1.00000
    140       0.6643      1.00000
    141       0.7045      1.00000
    142       1.8993      0.00000
    143       1.9856      0.00000
    144       2.5919      0.00000
    145       3.3715      0.00000
    146       3.4463      0.00000
    147       3.5298      0.00000
 spin component 1
 k-point     3 :       0.0000    0.0000   -0.5000
  band No.  band energies     occupation
    162      -0.6545      1.00000
    163      -0.5870      1.00000
    164      -0.5087      1.00000
    165      -0.4392      1.00000
    166      -0.3788      1.00000
    167      -0.3167      1.00000
    168       1.7544      0.00000
    169       2.1606      0.00000
    170       2.3515      0.00000
    171       2.5173      0.00000
    172       2.8408      0.00000
    173       3.0579      0.00000
```

Pattern 2, reversed: 41 cycles, energy −269.2229 eV, root mean square force 0.874 eV/Å.

```
 spin component 2
 k-point     2 :       0.4000    0.0000    0.0000
  band No.  band energies     occupation
    136      -1.1073      1.00000
    137      -1.0716      1.00000
    138       0.0300      1.00000
    139       0.2033      1.00000
    140       0.4326      1.00000
    141       0.4766      1.00000
    142       2.6227      0.00000
    143       2.6925      0.00000
    144       3.2438      0.00000
    145       3.2506      0.00000
    146       3.2748      0.00000
    147       3.3121      0.00000
 spin component 1
 k-point     3 :       0.0000    0.0000   -0.5000
  band No.  band energies     occupation
    162      -0.7194      1.00000
    163      -0.5870      1.00000
    164      -0.5252      1.00000
    165      -0.4307      1.00000
    166      -0.4111      1.00000
    167      -0.1026      1.00000
    168       1.3588      0.00000
    169       1.9036      0.00000
    170       2.1328      0.00000
    171       2.3585      0.00000
    172       2.4032      0.00000
    173       2.7417      0.00000
```

| Pattern | Separation, forward (eV) | Reversed (eV) | Their mean (eV) | Less that at rest (meV) | Valence edge's shift (meV) | Conduction edge's shift (meV) |
| --- | --- | --- | --- | --- | --- | --- |
| 1 | 0.4877 | 1.1086 | 0.7982 | −356.6 | +114.1 | −242.4 |
| 2 | 1.0499 | 0.8822 | 0.9661 | −188.6 | −48.6 | −237.3 |

The mean shift of the gap is −272.6 meV, with a standard error of 84.0 meV over the 2 patterns.

### Wider groups of levels

Displacements also make the edge's levels repel those a little further out. That narrows the gap in the real crystal too, but a supercell holds only a few of those levels, and one that happens to lie close can push far too hard. In a flat band the outermost level is also just that of the site which the displacements favour most. The mean of a wider group, cut off at the widest spacing between 0.15 and 0.35 eV from the edge, has none of these effects among its own levels, real or not, though it keeps those with deeper ones, and may take in other bands that move differently. Its difference from the edge's own shift is counted as an error. In the main supercell the wide groups have 8 and 4 of the valence and conduction levels, whose means lie 1.3498 eV apart at rest. In the small supercell the wide groups have 4 and 1 of the valence and conduction levels, whose means lie 1.2417 eV apart at rest.

| Supercell | T (K) | Pattern | Separation, forward (eV) | Reversed (eV) | Their mean less that at rest (meV) |
| --- | --- | --- | --- | --- | --- |
| Main | 0 | 1 | 1.2224 | 1.3842 | −46.5 |
| Main | 0 | 2 | 1.2144 | 1.3081 | −88.6 |
| Main | 0 | 3 | 1.3723 | 1.2102 | −58.6 |
| Main | 300 | 1 | 1.1622 | 1.3901 | −73.7 |
| Main | 300 | 2 | 1.0459 | 1.2422 | −205.8 |
| Main | 300 | 3 | 1.3314 | 1.1435 | −112.4 |
| Main | 600 | 1 | 1.0862 | 1.3747 | −119.4 |
| Main | 600 | 2 | 1.0159 | 1.2432 | −220.3 |
| Main | 600 | 3 | 1.3547 | 1.0613 | −141.8 |
| Small | 300 | 1 | 0.9138 | 1.3708 | −99.4 |
| Small | 300 | 2 | 1.1166 | 1.0732 | −146.8 |

### The amplitudes against DFT's forces

The displaced supercells also test the amplitudes. DFT's forces F do the work W = −F·u against the displacements u, which for harmonic motion is twice the energy E above rest. So 2E − W/2 is the quadratic part of DFT's energy, which should equal the potential's harmonic energy, and W/2 − E is the quartic part.

| T (K) | Pattern | Potential's harmonic energy (eV) | E, mean of the pair (eV) | W, mean of the pair (eV) | Quadratic part (eV) | Quartic part (eV) |
| --- | --- | --- | --- | --- | --- | --- |
| 0 | 1 | 2.035 | 2.063 | 4.193 | 2.029 | 0.034 |
| 0 | 2 | 2.035 | 2.107 | 4.289 | 2.069 | 0.038 |
| 0 | 3 | 2.035 | 2.091 | 4.301 | 2.031 | 0.060 |
| 300 | 1 | 3.209 | 3.211 | 6.559 | 3.142 | 0.069 |
| 300 | 2 | 3.209 | 3.673 | 6.772 | 3.960 | −0.287 |
| 300 | 3 | 3.209 | 3.424 | 6.814 | 3.442 | −0.018 |
| 600 | 1 | 5.521 | 5.571 | 11.538 | 5.373 | 0.198 |
| 600 | 2 | 5.521 | 5.947 | 12.000 | 5.894 | 0.053 |
| 600 | 3 | 5.521 | 5.821 | 11.934 | 5.675 | 0.146 |

The mean work over twice the potential's mean harmonic energy is r = 1.047 at 0 K, r = 1.046 at 300 K and r = 1.071 at 600 K. A ratio above 1, from either part, means that DFT's own amplitudes would be smaller. Their squares, and with them the shift, go as 1/√r at 0 K and nearer to 1/r when warm.

### Polar waves longer than the supercell

A periodic supercell holds no wave longer than itself, and so misses the long-range field of those longitudinal optical phonons, which binds a free electron and a free hole. That part is added by Fröhlich's model, to lowest order, over a sphere of wave vectors with the volume of the supercell's zone. Its radius is q = (6π²/793)^(1/3) = 0.4212 Å⁻¹. A phonon of energy ħω and strength s moves an edge of mass m into the gap by s (e²k/π) [(n + 1) arctan(q/k) + (n/2) ln|(q − k)/(q + k)|], where k = √(2mω/ħ), n is its Bose occupation and e² = 14.400 eV Å. The second term, for absorption, works against the first, so this part need not grow on warming. Its singularity at q = k is rounded off over a tenth of k.

The phonons and strengths are the poles of the inverse of the direction-averaged permittivity, from this structure's Born charges, modes at Γ and electronic permittivity, ε∞ = 2.955. Those three are taken from the calculation of the permittivity and Born charges, by perturbation theory and finite displacements. The strengths add up to 0.1734, which is 1/ε∞ less the inverse of the static permittivity. The bands' curvatures are second differences of VASP's r²SCAN levels in the relaxed structure, at each edge and 0.05 Å⁻¹ to either side of it:

| Inverse mass (1/mₑ) | Along x | Along y | Along z |
| --- | --- | --- | --- |
| Holes | 0.131 | 0.147 | 0.005 |
| Electrons | 0.010 | 0.031 | 0.005 |

The masses are the inverses of these, and are capped at 50 electron masses. An inverse mass under 0.1 means that the level moves by under 1 meV over that step, or the wrong way, so it shows little more than that the band is flat there. The formula is averaged over 400 directions d, along each of which the inverse mass is the sum of d²/m over x, y and z. Those masses are from a run without a U that started from parallel spins, and the permittivity has its own calculation's spin order and U, so they need not be of the supercell's electronic state.

| Phonon (meV) | Strength s | Hole at 0 K (meV) | Electron at 0 K (meV) | Hole at 300 K (meV) | Electron at 300 K (meV) | Hole at 600 K (meV) | Electron at 600 K (meV) |
| --- | --- | --- | --- | --- | --- | --- | --- |
| 4.54 | 0.0002 | 0.1 | 0.2 | 0.7 | 0.7 | 1.2 | 1.3 |
| 5.47 | 0.0002 | 0.1 | 0.2 | 0.6 | 0.5 | 1.0 | 0.9 |
| 6.26 | 0.0003 | 0.3 | 0.4 | 1.0 | 0.8 | 1.7 | 1.3 |
| 6.75 | 0.0001 | 0.1 | 0.2 | 0.3 | 0.3 | 0.6 | 0.4 |
| 8.58 | 0.0001 | 0.1 | 0.2 | 0.3 | 0.2 | 0.5 | 0.2 |
| 9.87 | 0.0001 | 0.1 | 0.2 | 0.3 | 0.1 | 0.4 | 0.0 |
| 12.65 | 0.0002 | 0.2 | 0.3 | 0.3 | 0.0 | 0.5 | −0.3 |
| 13.49 | 0.0003 | 0.3 | 0.4 | 0.5 | 0.0 | 0.7 | −0.5 |
| 15.67 | 0.0001 | 0.1 | 0.2 | 0.2 | 0.0 | 0.3 | −0.2 |
| 16.70 | 0.0003 | 0.3 | 0.4 | 0.4 | 0.0 | 0.6 | −0.5 |
| 17.43 | 0.0003 | 0.3 | 0.5 | 0.5 | 0.1 | 0.6 | −0.5 |
| 18.41 | 0.0008 | 0.9 | 1.2 | 1.1 | 0.3 | 1.4 | −1.0 |
| 18.71 | 0.0003 | 0.4 | 0.5 | 0.4 | 0.1 | 0.6 | −0.4 |
| 19.57 | 0.0006 | 0.7 | 0.9 | 0.8 | 0.3 | 1.1 | −0.6 |
| 20.76 | 0.0003 | 0.4 | 0.5 | 0.5 | 0.2 | 0.6 | −0.2 |
| 22.46 | 0.0006 | 0.7 | 1.0 | 0.8 | 0.5 | 1.0 | −0.2 |
| 22.74 | 0.0006 | 0.7 | 0.9 | 0.8 | 0.5 | 0.9 | −0.1 |
| 23.59 | 0.0004 | 0.5 | 0.7 | 0.6 | 0.4 | 0.6 | 0.0 |
| 24.04 | 0.0006 | 0.8 | 1.0 | 0.9 | 0.6 | 1.0 | 0.0 |
| 24.20 | 0.0003 | 0.4 | 0.5 | 0.4 | 0.3 | 0.5 | 0.0 |
| 24.49 | 0.0002 | 0.2 | 0.3 | 0.3 | 0.2 | 0.3 | 0.0 |
| 25.30 | 0.0016 | 2.0 | 2.7 | 2.2 | 1.8 | 2.4 | 0.4 |
| 25.70 | 0.0019 | 2.4 | 3.1 | 2.5 | 2.1 | 2.8 | 0.6 |
| 26.21 | 0.0007 | 0.9 | 1.2 | 1.0 | 0.9 | 1.1 | 0.3 |
| 26.78 | 0.0012 | 1.5 | 1.9 | 1.5 | 1.4 | 1.7 | 0.5 |
| 27.57 | 0.0029 | 3.7 | 4.8 | 3.8 | 3.6 | 4.1 | 1.6 |
| 27.86 | 0.0010 | 1.2 | 1.6 | 1.3 | 1.2 | 1.3 | 0.5 |
| 28.58 | 0.0012 | 1.5 | 2.0 | 1.6 | 1.6 | 1.6 | 0.8 |
| 29.00 | 0.0015 | 1.9 | 2.5 | 1.9 | 1.9 | 2.0 | 1.0 |
| 29.28 | 0.0008 | 1.0 | 1.3 | 1.0 | 1.0 | 1.0 | 0.5 |
| 29.93 | 0.0011 | 1.4 | 1.8 | 1.4 | 1.5 | 1.5 | 0.8 |
| 30.51 | 0.0007 | 0.9 | 1.2 | 0.9 | 1.0 | 0.9 | 0.6 |
| 30.97 | 0.0011 | 1.5 | 1.9 | 1.5 | 1.6 | 1.5 | 1.0 |
| 31.67 | 0.0002 | 0.2 | 0.3 | 0.2 | 0.2 | 0.2 | 0.2 |
| 32.23 | 0.0037 | 4.8 | 6.2 | 4.8 | 5.2 | 4.7 | 3.4 |
| 33.20 | 0.0010 | 1.3 | 1.7 | 1.3 | 1.5 | 1.3 | 1.0 |
| 33.67 | 0.0073 | 9.7 | 12.4 | 9.5 | 10.7 | 9.2 | 7.5 |
| 34.80 | 0.0009 | 1.2 | 1.5 | 1.2 | 1.3 | 1.1 | 1.0 |
| 35.88 | 0.0021 | 2.9 | 3.7 | 2.8 | 3.2 | 2.6 | 2.4 |
| 36.25 | 0.0038 | 5.1 | 6.4 | 4.9 | 5.7 | 4.6 | 4.3 |
| 36.44 | 0.0014 | 1.9 | 2.5 | 1.9 | 2.2 | 1.7 | 1.7 |
| 36.56 | 0.0028 | 3.8 | 4.8 | 3.7 | 4.3 | 3.4 | 3.3 |
| 37.18 | 0.0007 | 0.9 | 1.1 | 0.9 | 1.0 | 0.8 | 0.8 |
| 37.89 | 0.0020 | 2.8 | 3.5 | 2.7 | 3.2 | 2.5 | 2.5 |
| 39.07 | 0.0001 | 0.2 | 0.2 | 0.2 | 0.2 | 0.1 | 0.2 |
| 39.24 | 0.0004 | 0.6 | 0.7 | 0.5 | 0.6 | 0.5 | 0.5 |
| 43.98 | 0.0002 | 0.3 | 0.4 | 0.3 | 0.4 | 0.3 | 0.3 |
| 45.24 | 0.0007 | 0.9 | 1.2 | 0.9 | 1.1 | 0.8 | 1.0 |
| 45.51 | 0.0002 | 0.3 | 0.3 | 0.2 | 0.3 | 0.2 | 0.3 |
| 46.32 | 0.0008 | 1.2 | 1.4 | 1.1 | 1.4 | 0.9 | 1.2 |
| 47.07 | 0.0005 | 0.8 | 1.0 | 0.7 | 0.9 | 0.6 | 0.8 |
| 47.83 | 0.0005 | 0.8 | 1.0 | 0.7 | 0.9 | 0.6 | 0.8 |
| 48.18 | 0.0014 | 2.0 | 2.5 | 1.9 | 2.3 | 1.6 | 2.1 |
| 48.58 | 0.0007 | 1.0 | 1.2 | 1.0 | 1.2 | 0.8 | 1.1 |
| 49.35 | 0.0006 | 0.8 | 1.0 | 0.8 | 1.0 | 0.7 | 0.9 |
| 49.86 | 0.0033 | 4.8 | 5.9 | 4.6 | 5.6 | 3.8 | 5.1 |
| 51.32 | 0.0024 | 3.4 | 4.1 | 3.2 | 4.0 | 2.7 | 3.6 |
| 62.22 | 0.0002 | 0.3 | 0.3 | 0.3 | 0.3 | 0.2 | 0.3 |
| 67.64 | 0.0004 | 0.7 | 0.8 | 0.7 | 0.8 | 0.5 | 0.8 |
| 68.39 | 0.0002 | 0.2 | 0.3 | 0.2 | 0.3 | 0.2 | 0.3 |
| 69.19 | 0.0003 | 0.5 | 0.6 | 0.5 | 0.5 | 0.4 | 0.5 |
| 70.20 | 0.0012 | 1.8 | 2.1 | 1.7 | 2.1 | 1.4 | 2.0 |
| 70.94 | 0.0001 | 0.2 | 0.3 | 0.2 | 0.2 | 0.2 | 0.2 |
| 71.61 | 0.0003 | 0.4 | 0.5 | 0.4 | 0.5 | 0.3 | 0.5 |
| 71.96 | 0.0003 | 0.5 | 0.6 | 0.5 | 0.6 | 0.4 | 0.6 |
| 72.59 | 0.0013 | 2.0 | 2.4 | 2.0 | 2.4 | 1.7 | 2.3 |
| 73.20 | 0.0014 | 2.1 | 2.5 | 2.0 | 2.4 | 1.7 | 2.4 |
| 74.47 | 0.0007 | 1.1 | 1.3 | 1.1 | 1.3 | 0.9 | 1.2 |
| 75.57 | 0.0005 | 0.8 | 0.9 | 0.8 | 0.9 | 0.6 | 0.9 |
| 76.32 | 0.0001 | 0.2 | 0.3 | 0.2 | 0.3 | 0.2 | 0.2 |
| 76.77 | 0.0003 | 0.5 | 0.6 | 0.5 | 0.6 | 0.4 | 0.6 |
| 85.21 | 0.0455 | 72.3 | 82.9 | 70.5 | 82.5 | 61.2 | 80.6 |
| 87.27 | 0.0044 | 7.1 | 8.1 | 6.9 | 8.1 | 6.1 | 7.9 |
| 89.57 | 0.0077 | 12.4 | 14.1 | 12.1 | 14.1 | 10.7 | 13.8 |
| 92.90 | 0.0363 | 58.4 | 66.4 | 57.3 | 66.2 | 51.1 | 65.0 |
| 94.69 | 0.0115 | 18.5 | 21.0 | 18.2 | 21.0 | 16.3 | 20.6 |
| Sum | 0.1734 | 259.4 | 307.4 | 258.1 | 289.4 | 238.4 | 254.4 |

Both edges move into the gap, so its shift is minus their sum. A band isn't parabolic over the whole sphere, so the sum is repeated with every mass halved and doubled, and the larger change is its error bar.

| T (K) | Shift of the gap (meV) | With the masses halved | Doubled | Error bar |
| --- | --- | --- | --- | --- |
| 0 | −566.8 | −512.5 | −606.8 | 54.3 |
| 300 | −547.6 | −500.9 | −579.3 | 46.7 |
| 600 | −492.8 | −463.1 | −520.6 | 29.7 |

Fröhlich's coupling constant, the sum of s e²k/2ħω averaged over directions, is 9.15 for holes and 17.47 for electrons with these masses. The carriers' calculation uses its own bands' thermally averaged masses and one effective phonon, so its constants differ.

### Thermal expansion

The supercells keep the static lattice. In the calculation of compression and biaxial strain, VASP's relaxations under pressure changed this polymorph's gap by dE/d ln V = −1.81 eV. The calculation of thermal expansion and heat capacity works to first order in the phonons' Grüneisen tensors, in the structure search's learned potential, which isn't PET-MAD. It gave the volume's expansion coefficient, in 10⁻⁶/K, as 40.2 at 100 K, 60.4 at 200 K, 68.1 at 300 K, 71.7 at 400 K and 74.6 at 600 K. That is joined by straight lines from zero at 0 K and integrated. This leaves out the expansion by zero-point motion, and takes the cell to swell in the shape in which it shrinks under pressure.

| T (K) | ΔV/V | Shift of the gap (meV) |
| --- | --- | --- |
| 300 | 0.01346 | −1.81 eV × 0.01346 = −24.3 |
| 600 | 0.03508 | −1.81 eV × 0.03508 = −63.4 |

### Error bars and the sum

The sampling error is the standard error over the patterns. The error from the choice of levels is the difference from the wide groups' mean shifts, of −64.6 meV at 0 K, −130.6 meV at 300 K and −160.5 meV at 600 K. The error from the size is the difference between the two supercells' wide groups at 300 K, |−130.6 − (−123.1)| = 7.5 meV, or that difference's standard error of 45.8 meV if it is more. It includes the smaller supercell's sampling noise and its coarser sum over the electrons' wave vectors, and tests no direction in which the two are equally long. At another temperature it is multiplied by the ratio of the wide groups' shifts, capped at 2. The error from the amplitudes is the shift times |1/√r − 1| at 0 K, and times |1/r − 1| above.

| T (K) | Sampling (meV) | Choice of levels (meV) | Supercell's size, by the wider groups (meV) | Amplitudes (meV) | In quadrature (meV) | DFT's restoring work over the harmonic one |
| --- | --- | --- | --- | --- | --- | --- |
| 0 | 4.6 | 94.0 | 22.6 | 3.6 | 96.9 | 1.05 |
| 300 | 38.5 | 141.8 | 45.8 | 12.0 | 154.4 | 1.05 |
| 600 | 23.0 | 170.8 | 56.3 | 21.9 | 182.6 | 1.07 |

The parts add up as follows, and their bars in quadrature.

| T (K) | In the supercell (meV) | By longer polar waves (meV) | By expansion (meV) | In all (meV) |
| --- | --- | --- | --- | --- |
| 0 | −159 ± 97 | −567 ± 54 | 0 | −726 ± 111 |
| 300 | −272 ± 154 | −548 ± 47 | −24 | −844 ± 161 |
| 600 | −331 ± 183 | −493 ± 30 | −63 | −887 ± 185 |

Between 300 and 600 K the slope is (−887 − (−844))/300 = −0.143 meV/K. The patterns' own slopes in the supercell are −0.309, −0.105 and −0.174 meV/K, with a standard error of 0.060. The errors from the levels, the size and the amplitudes change between those temperatures by 0.096, 0.035 and 0.033 meV/K, and all four in quadrature give ±0.123 meV/K.

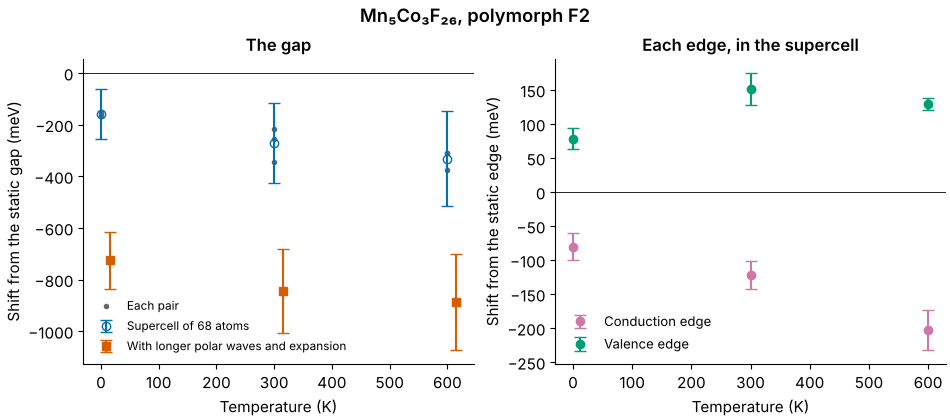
The gap's shift from its value with the atoms at rest, with its error bars (left), and each edge's shift in the main supercell, with its standard error (right). Points of one temperature are set a little apart.

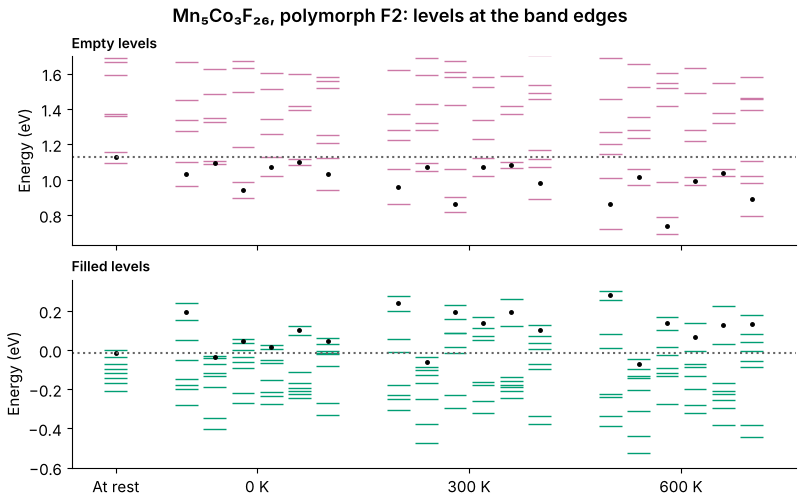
The levels at each band edge's wave vector in the main supercell, at rest and in each displaced arrangement that is used, measured from the highest filled level at rest. Black dots are the means that stand for the edges, and the dotted lines are those at rest.

### Limits

The whole shift at 300 K and at 600 K is over three quarters of the gap at rest. The treatment assumes a shift that is small beside the gap, so such a value is only formal. It shows a strong coupling, and isn't a prediction that the gap closes.

No bar covers the functional's error in the coupling, or the error of the expansion's part. Self-trapping, spin disorder and spin–orbit coupling are left out. Each edge is followed at one wave vector and in one spin, and another may pass it.

The valence edge lies among many close levels, so its outermost ones pick out whichever sites the displacements favour. Reversal doesn't cancel that, and it grows with the supercell. Its wider group moves by +2, +22 and −15 meV, which that edge's standard errors don't cover, and the error from the choice of levels is one-sided, towards a smaller shift.

The phonons are those of the potential's own structure, whose atoms lie up to 0.21 Å from DFT's.

Fröhlich's coupling constant is 9.1 for holes and 17.5 for electrons, from the masses at the very edges and summed over all polar phonons (thermally averaged masses and one effective phonon, as used for mobility, give other values). The longer polar waves are taken only to lowest order, which no bar covers.

The longer polar waves' part is for a free electron and a free hole, and would be smaller for a bound pair. Its bar is from halving and doubling the masses. They come from a run without a U that started from parallel spins, so this state's own may lie outside that range.

The expansion by zero-point motion is left out.

### Wall time and hardware

Phonons by finite displacements in PET-MAD, supercells of 68 and 34 atoms: 76 s of wall time on 16 virtual x86-64 CPUs (AMD EPYC), loading included
VASP, r²SCAN+rVV10+U with spin, self-consistent supercell of 68 atoms: a median of 36 min of wall time each (13 to 85 over 19 runs, to the nearest minute), on 60 virtual x86-64 CPUs of shared hosts
VASP, r²SCAN+rVV10+U with spin, self-consistent supercell of 34 atoms: a median of 10 min of wall time each (8 to 24 over 5 runs, to the nearest minute), on 16 virtual x86-64 CPUs of shared hosts
VASP, r²SCAN+rVV10+U with spin, the cell of 34 atoms on a 5×5×2 mesh: 53 min of wall time on 60 virtual x86-64 CPUs

## Field gradients and hyperfine fields at the nuclei of Mn5Co3F26, polymorph F2

A nucleus with a spin above 1/2 isn't spherical, so its energy depends on its direction in the gradient of the electric field at its site. That gradient is a traceless tensor, zero at a cubic site, and comes mostly from the atom's own p and d electrons close to the nucleus. It is therefore a sensitive mark of how a site is bonded. Its principal values are ordered so that |Vxx| ≤ |Vyy| ≤ |Vzz|, and it is described by Vzz and the asymmetry η = |Vxx − Vyy|/|Vzz|. The sign of Vzz means little where η is near 1.

VASP finds the tensor from the all-electron density that the PAW method rebuilds inside each atom. The structures are held as they were relaxed in r²SCAN+rVV10, and the dispersion term, which hardly touches the density, is left out here. Each run is made in r²SCAN+U and again in LAK, a meta-GGA of another design, and the difference is the error bar. Each functional has its own zero of total energy, so the two energies can't be compared. The bar shows how far a value hangs on the functional, and leaves out the error of the structure, vibrations and spin–orbit coupling. Like atoms' values are averaged. A gradient under 0.005×10²¹ V/m² is within the numerical noise, and gets no η or coupling.

The coupling C_Q = eQVzz/h sets the levels of H = h C_Q [3Iz² − I(I + 1) + η(Ix² − Iy²)]/(4I(2I − 1)), whose transitions in no magnetic field are the lines of quadrupole resonance. Nuclear constants, which are inputs: ⁵⁵Mn, spin 5/2, Q = 330 mb; ⁵⁹Co, spin 7/2, Q = 420 mb. The usual NMR nuclei of F have no quadrupole moment, so their gradients split no NMR line.

In a magnet, the spin density at and around a nucleus gives it a field. The contact part has a share from the valence electrons and one from the core, which their exchange polarises. VASP estimates the core's share afterwards, and in PBE whatever the valence's functional. The field at an ion with a large moment also hangs strongly on how exchange is treated, so it is far less sure than the change between two meta-GGAs says. The core here is only what the PAW file freezes, so a semicore s shell that the file treats as valence counts in the valence share. The two shares have opposite signs at an ion with a large moment. The dipolar part, from the spin density round the nucleus, is a traceless tensor, of which the principal value of largest size is given. The orbital part is left out.

Ordering of polymorph F2: F2-14, P1, 34 atoms, standing for orderings with 100% of the polymorph's weight at 300 K. Taken as metals: MnCoF6.

Spins in F2-14 are parallel (ferromagnetic), as relaxed, which need not be the lowest order; in MnCoF6 are parallel (ferromagnetic), as relaxed, which need not be the lowest order; in MnF4 are parallel (ferromagnetic), as relaxed, which need not be the lowest order. U − J is 2.7 eV on Mn (set by half of HSE06's gap) and 3.3 eV on Co (set by HSE06's moment), in r²SCAN and LAK alike. The orbitals' filling isn't controlled, so a shell that can be filled in several ways need not be in the lowest, or in the same one in every run. There is no Hubbard U in MnCoF6, since metals and phases without spin get none, so a comparison between a phase with it and one without mixes two methods, which ± leaves out.

For reference, MnCoF6 and MnF4 are relaxed in the same way and put through the same calculation, but for the U. They made up the lowest mixture of competing phases at 0 K in the learned potential of the structure search. DFT may favour another mixture, so a sample that split could hold other phases, with other spectra.

### Mn5Co3F26, polymorph F2, ordering F2-14

Within 0.02 Å its space group is P1, and its cell of 34 atoms has these vectors in Å, which fix x, y and z: a₁ = (4.9535, 0.0025, -0.0041); a₂ = (-0.0014, 5.2316, -0.0102); a₃ = (-2.4629, -0.1440, 15.2945). Each atom's number in VASP's tables for this cell (a supercell has its own), its site and its fractional coordinates are:

```
  1 F1    0.13476 0.46714 0.77820
  2 F2    0.93525 0.84288 0.18708
  3 F3    0.57879 0.34527 0.72344
  4 F4    0.48640 0.95447 0.24584
  5 F5    0.52126 0.00440 0.55348
  6 F6    0.47043 0.67943 0.10714
  7 F7    0.59392 0.62019 0.86218
  8 F8    0.96540 0.89435 0.49295
  9 F9    0.37310 0.71532 0.40753
 10 F10   0.19176 0.44442 0.96011
 11 F11   0.87605 0.85346 0.01160
 12 F12   0.25032 0.66980 0.63553
 13 F13   0.63744 0.48422 0.55213
 14 F14   0.74515 0.32947 0.01315
 15 F15   0.81454 0.36148 0.18773
 16 F16   0.08907 0.13829 0.32765
 17 F17   0.26604 0.94071 0.77734
 18 F18   0.98976 0.16870 0.63087
 19 F19   0.82965 0.63526 0.32609
 20 F20   0.20868 0.17870 0.10184
 21 F21   0.86397 0.12108 0.87409
 22 F22   0.08396 0.37935 0.49206
 23 F23   0.62103 0.21115 0.41393
 24 F24   0.71227 0.82137 0.72247
 25 F25   0.36437 0.46973 0.24645
 26 F26   0.32206 0.97063 0.95871
 27 Mn1   0.42313 0.64392 0.74956
 28 Mn2   0.65473 0.65651 0.22170
 29 Mn3   0.79724 0.19146 0.51817
 30 Mn4   0.14634 0.15549 0.22248
 31 Mn5   0.03305 0.14937 0.98630
 32 Co1   0.53307 0.65028 0.98619
 33 Co2   0.92322 0.14452 0.75036
 34 Co3   0.30476 0.69306 0.51164
```

| Site | Atoms in the cell | Neighbours (within 1.2 times either atom's nearest, as they are or scaled by covalent radii, with no atom but hydrogen between; a cation among anions lists only those) |
| --- | --- | --- |
| F1 | 1 | 1 Mn at 1.82 Å; 1 Co at 1.99 Å |
| F2 | 1 | 2 Mn at 1.85–1.97 Å |
| F3 | 1 | 1 Mn at 1.81 Å; 1 Co at 1.99 Å |
| F4 | 1 | 2 Mn at 1.83–1.97 Å |
| F5 | 1 | 1 Mn at 1.84 Å; 1 Co at 1.99 Å |
| F6 | 1 | 1 Mn at 1.87 Å; 1 Co at 1.95 Å |
| F7 | 1 | 1 Mn at 1.82 Å; 1 Co at 2.00 Å |
| F8 | 1 | 1 Mn at 1.83 Å; 1 Co at 1.97 Å |
| F9 | 1 | 1 Co at 1.71 Å |
| F10 | 1 | 1 Mn at 1.81 Å; 1 Co at 1.99 Å |
| F11 | 1 | 1 Mn at 1.81 Å; 1 Co at 1.99 Å |
| F12 | 1 | 1 Mn at 1.84 Å; 1 Co at 1.99 Å |
| F13 | 1 | 1 Mn at 1.83 Å; 1 Co at 2.00 Å |
| F14 | 1 | 1 Mn at 1.81 Å; 1 Co at 1.99 Å |
| F15 | 1 | 2 Mn at 1.84–1.97 Å |
| F16 | 1 | 1 Mn at 1.70 Å |
| F17 | 1 | 1 Mn at 1.81 Å; 1 Co at 1.99 Å |
| F18 | 1 | 1 Mn at 1.86 Å; 1 Co at 1.94 Å |
| F19 | 1 | 1 Mn at 1.71 Å |
| F20 | 1 | 2 Mn at 1.87–1.95 Å |
| F21 | 1 | 1 Mn at 1.81 Å; 1 Co at 1.99 Å |
| F22 | 1 | 1 Mn at 1.83 Å; 1 Co at 1.97 Å |
| F23 | 1 | 1 Mn at 1.71 Å |
| F24 | 1 | 1 Mn at 1.81 Å; 1 Co at 1.99 Å |
| F25 | 1 | 2 Mn at 1.83–1.97 Å |
| F26 | 1 | 1 Mn at 1.81 Å; 1 Co at 1.99 Å |
| Mn1 | 1 | 6 F at 1.81–1.84 Å |
| Mn2 | 1 | 6 F at 1.71–1.87 Å |
| Mn3 | 1 | 6 F at 1.71–1.86 Å |
| Mn4 | 1 | 6 F at 1.70–1.97 Å |
| Mn5 | 1 | 6 F at 1.81–1.87 Å |
| Co1 | 1 | 6 F at 1.95–2.00 Å |
| Co2 | 1 | 6 F at 1.94–1.99 Å |
| Co3 | 1 | 6 F at 1.71–2.00 Å |

The main run is in r²SCAN+U, on a 5×5×2 mesh of k-points. Its settings, its last cycles and its gradients are:

```
ENCUT = 600
LASPH = True
EDIFF = 6.799999999999999e-06
ISMEAR = 0
SIGMA = 0.03
ISPIN = 2
LDAU = True
LDAUL = -1 2 2
LDAUU = 0.0 2.7 3.3
METAGGA = R2SCAN
LEFG = True
LHYPERFINE = True
NGYROMAG = 1 1 1

       N       E                     dE             d eps       ncg     rms          rms(c)
DAV:  69    -0.281314396630E+03   -0.52899E-04   -0.94166E-05 25930   0.586E-02    0.123E-01
DAV:  70    -0.281314347402E+03    0.49228E-04   -0.99112E-05 22660   0.292E-01    0.135E-01
DAV:  71    -0.281314343079E+03    0.43236E-05   -0.32937E-05 20790   0.354E-02
   1 F= -.28131434E+03 E0= -.28131434E+03  d E =-.174252E-98  mag=    26.0001

Electric field gradients (V/A^2)
---------------------------------------------------------------------
 ion       V_xx      V_yy      V_zz      V_xy      V_xz      V_yz
---------------------------------------------------------------------
   1      62.911    12.353   -75.264   115.164   -34.871   -14.873
   2      48.497    24.807   -73.305   111.038   -36.896    -6.386
   3      -1.476    80.781   -79.305  -111.320    -5.511    31.600
   4      17.659    75.344   -93.002  -115.167    -3.690    23.029
   5      44.290    21.355   -65.644   119.432   -39.790    -2.627
   6     -53.242   -78.159   131.401    -5.382    25.197    -6.285
   7     -65.164   -92.988   158.152    -6.840    41.567   -11.043
   8      18.735    69.128   -87.863  -120.588    -5.481    21.738
   9     -27.324   -37.944    65.268     3.699   -35.605    -6.902
  10      -0.686    77.956   -77.270   113.823    -7.701   -36.092
  11      -1.858    80.799   -78.941   113.047    -5.234   -33.748
  12     -60.350   -94.251   154.601    -3.096    30.257   -21.099
  13       6.301    62.489   -68.790  -114.565    -3.762    35.858
  14      64.230    14.823   -79.052  -116.894   -33.922     7.686
  15       8.061    66.535   -74.596  -107.951    -5.311    36.472
  16     -56.886   -84.677   141.563     7.212   -79.878   -14.472
  17       1.246    77.733   -78.980  -110.785   -10.236    35.252
  18     -48.787   -79.327   128.113    -3.665    30.813   -17.998
  19     -53.337   -87.210   140.547    -8.281    88.474   -17.513
  20     -55.536   -96.732   152.268    10.891    23.378     5.086
  21     -67.163   -95.821   162.984     8.834    45.884    10.493
  22      58.897    28.306   -87.202   126.151   -29.362    -1.963
  23     -54.074   -86.314   140.388    -8.161    87.944   -15.531
  24      63.422    12.793   -76.215   116.456   -32.207    -9.370
  25      65.551    26.773   -92.324   119.785   -23.801    -4.013
  26      65.173    12.366   -77.539  -115.581   -35.594     9.894
  27      -4.253   -10.836    15.089    -0.334     8.075     0.141
  28      19.928    27.570   -47.499     3.089   -29.506     6.608
  29      20.693    30.956   -51.649     2.611   -33.139     7.913
  30     -24.247   -29.258    53.505     0.574   -20.136    -2.200
  31      -8.346   -13.495    21.841     2.266    10.207     0.552
  32     -42.430    21.879    20.551    37.847   -29.993   -46.122
  33     -54.750    44.818     9.932    -7.601    -6.743   -54.340
  34     -41.682   -60.403   102.085     7.994   -60.268   -20.302
```

For an error bar it is repeated in LAK+U, on a 5×5×2 mesh of k-points. Its settings, its last cycles and its gradients are:

```
ENCUT = 600
LASPH = True
EDIFF = 6.799999999999999e-06
ISMEAR = 0
SIGMA = 0.03
ISPIN = 2
LDAU = True
LDAUL = -1 2 2
LDAUU = 0.0 2.7 3.3
METAGGA = LAK
LEFG = True
LHYPERFINE = True
NGYROMAG = 1 1 1

       N       E                     dE             d eps       ncg     rms          rms(c)
DAV:  64    -0.105506162377E+03   -0.12292E-03   -0.10780E-04 24420   0.717E-02    0.131E-01
DAV:  65    -0.105506195928E+03   -0.33552E-04   -0.17369E-05 17210   0.423E-02    0.130E-01
DAV:  66    -0.105506195484E+03    0.44495E-06   -0.27630E-06 12030   0.258E-02
   1 F= -.10550620E+03 E0= -.10550620E+03  d E =-.892134E-72  mag=    26.0001

Electric field gradients (V/A^2)
---------------------------------------------------------------------
 ion       V_xx      V_yy      V_zz      V_xy      V_xz      V_yz
---------------------------------------------------------------------
   1      59.727    11.005   -70.731   109.037   -33.898   -14.632
   2      46.712    23.129   -69.842   104.528   -35.302    -7.120
   3      -2.303    76.832   -74.529  -105.738    -5.637    30.195
   4      15.865    72.394   -88.259  -108.776    -3.926    21.959
   5      42.466    20.271   -62.737   112.944   -37.644    -2.977
   6     -49.921   -73.506   123.427    -6.329    24.968    -4.602
   7     -61.982   -87.727   149.709    -7.381    40.215    -9.990
   8      17.675    66.024   -83.699  -114.311    -5.504    20.511
   9     -25.275   -35.547    60.823     3.671   -33.380    -6.572
  10       0.235    74.561   -74.796   105.829    -9.761   -31.672
  11      -1.190    77.625   -76.435   105.439    -7.309   -29.027
  12     -57.490   -89.392   146.882    -3.013    28.778   -20.072
  13       6.186    59.419   -65.605  -108.324    -4.024    34.019
  14      60.425    13.635   -74.060  -110.386   -29.168    10.369
  15       7.238    63.825   -71.063  -101.482    -6.220    35.168
  16     -53.164   -79.251   132.415     6.814   -74.614   -13.379
  17       0.347    73.850   -74.197  -105.070   -10.438    33.957
  18     -46.354   -73.921   120.275    -3.982    29.583   -16.842
  19     -51.396   -84.114   135.510    -7.976    85.263   -16.832
  20     -52.540   -91.378   143.919     9.938    22.744     4.973
  21     -64.067   -89.891   153.958     7.396    43.624    10.064
  22      56.117    27.026   -83.143   119.599   -27.713    -2.091
  23     -52.126   -83.196   135.322    -7.959    84.657   -14.967
  24      60.464    11.507   -71.971   110.442   -31.298    -8.989
  25      62.994    24.870   -87.864   113.175   -22.593    -4.201
  26      60.876    11.226   -72.102  -109.174   -30.955    12.759
  27      -4.403   -10.870    15.274    -0.360     8.143     0.004
  28      19.882    27.793   -47.675     2.957   -29.540     6.437
  29      20.419    30.819   -51.238     2.569   -32.790     7.813
  30     -26.342   -32.388    58.729     0.869   -23.283    -2.988
  31      -7.779   -14.974    22.753     1.171    10.020     1.059
  32     -47.105    38.640     8.465    15.452    -4.857    55.061
  33     -54.628    38.577    16.051    -4.628   -10.492   -45.774
  34     -44.472   -63.846   108.318     8.496   -63.780   -21.428
```

In r²SCAN, every nucleus was given a gyromagnetic ratio of 1 MHz/T, so a coupling in MHz, times half of the cell's moment of 26.000 μB, is a field in tesla.

```
Fermi contact (isotropic) hyperfine coupling parameter (MHz)
 -------------------------------------------------------------
  ion      A_pw      A_1PS     A_1AE     A_1c      A_tot
 -------------------------------------------------------------
   1       0.064     0.063     0.413    -0.038     0.414
   2       0.049     0.048     0.429    -0.022     0.429
   3       0.064     0.063     0.422    -0.037     0.422
   4       0.060     0.059     0.439    -0.032     0.439
   5       0.098     0.098     0.470    -0.068     0.470
   6       0.073     0.072     0.384    -0.048     0.385
   7       0.050     0.050     0.377    -0.026     0.377
   8       0.108     0.108     0.493    -0.076     0.493
   9       0.569     0.569     0.955    -0.498     0.955
  10       0.066     0.066     0.447    -0.038     0.447
  11       0.067     0.066     0.447    -0.038     0.448
  12       0.099     0.099     0.424    -0.071     0.424
  13       0.101     0.101     0.476    -0.070     0.476
  14       0.063     0.063     0.417    -0.036     0.418
  15       0.050     0.050     0.434    -0.023     0.434
  16       0.034     0.033     0.152    -0.023     0.152
  17       0.064     0.063     0.419    -0.037     0.420
  18       0.079     0.079     0.407    -0.052     0.407
  19       0.117     0.117     0.258    -0.099     0.259
  20       0.023     0.023     0.122    -0.015     0.122
  21       0.041     0.040     0.376    -0.017     0.376
  22       0.105     0.105     0.499    -0.073     0.499
  23       0.126     0.126     0.281    -0.106     0.281
  24       0.062     0.061     0.407    -0.036     0.408
  25       0.060     0.059     0.435    -0.032     0.435
  26       0.064     0.063     0.416    -0.037     0.416
  27       3.233     3.231     4.081    -5.451     4.083
  28       3.223     3.221     4.035    -5.433     4.038
  29       3.145     3.142     3.950    -5.305     3.953
  30       3.925     3.924     4.001    -6.583     4.002
  31       3.236     3.234     4.073    -5.456     4.075
  32       3.764     3.765     3.546    -5.845     3.546
  33       3.761     3.761     3.607    -5.838     3.607
  34       4.764     4.763     5.422    -7.493     5.423

Dipolar hyperfine coupling parameters (MHz)
 ---------------------------------------------------------------------
  ion      A_xx      A_yy      A_zz      A_xy      A_xz      A_yz
 ---------------------------------------------------------------------
   1      -0.141     0.073     0.068    -0.083     0.092     0.049
   2      -0.055     0.058    -0.002    -0.080     0.086     0.052
   3       0.083    -0.144     0.061     0.080     0.048    -0.093
   4       0.052    -0.116     0.064     0.107     0.030    -0.043
   5      -0.109     0.115    -0.005     0.011     0.111     0.146
   6      -0.005     0.049    -0.045     0.019    -0.110     0.016
   7       0.034     0.092    -0.126     0.017    -0.139     0.027
   8       0.139    -0.154     0.015    -0.001     0.034    -0.069
   9      -0.082    -0.076     0.158    -0.005    -0.062    -0.007
  10       0.062    -0.138     0.075    -0.071     0.051     0.069
  11       0.075    -0.149     0.073    -0.070     0.051     0.074
  12       0.012     0.035    -0.047     0.011    -0.142     0.014
  13       0.120    -0.116    -0.004    -0.021     0.101    -0.148
  14      -0.130     0.062     0.068     0.095     0.077    -0.066
  15       0.076    -0.073    -0.003     0.074     0.037    -0.089
  16       0.150     0.262    -0.412    -0.024     0.258     0.044
  17       0.072    -0.131     0.059     0.079     0.054    -0.098
  18      -0.008     0.050    -0.043     0.004    -0.118    -0.005
  19       0.118     0.213    -0.331     0.023    -0.243     0.050
  20       0.025     0.098    -0.123    -0.017    -0.050    -0.011
  21       0.044     0.105    -0.149    -0.007    -0.148    -0.043
  22      -0.142     0.118     0.024     0.001     0.037     0.069
  23       0.112     0.221    -0.333     0.019    -0.229     0.040
  24      -0.138     0.070     0.067    -0.092     0.090     0.044
  25      -0.112     0.044     0.068    -0.115     0.038     0.043
  26      -0.139     0.069     0.069     0.088     0.068    -0.064
  27       0.016    -0.010    -0.006    -0.002     0.003     0.015
  28       0.022     0.036    -0.058     0.004    -0.052     0.013
  29       0.001     0.008    -0.009     0.006    -0.033     0.014
  30       0.429     0.558    -0.987    -0.031     0.472     0.085
  31       0.008     0.005    -0.014     0.005    -0.002    -0.010
  32      -0.385     0.116     0.269     0.259    -0.208    -0.241
  33      -0.424     0.253     0.171    -0.026    -0.118    -0.384
  34      -0.501    -0.752     1.253     0.087    -0.768    -0.238
```

In LAK, every nucleus was given a gyromagnetic ratio of 1 MHz/T, so a coupling in MHz, times half of the cell's moment of 26.000 μB, is a field in tesla.

```
Fermi contact (isotropic) hyperfine coupling parameter (MHz)
 -------------------------------------------------------------
  ion      A_pw      A_1PS     A_1AE     A_1c      A_tot
 -------------------------------------------------------------
   1       0.066     0.065     0.451    -0.037     0.451
   2       0.057     0.057     0.477    -0.027     0.477
   3       0.067     0.066     0.464    -0.037     0.465
   4       0.069     0.068     0.490    -0.038     0.490
   5       0.100     0.099     0.504    -0.067     0.504
   6       0.074     0.074     0.426    -0.047     0.427
   7       0.051     0.051     0.418    -0.025     0.418
   8       0.111     0.110     0.531    -0.076     0.531
   9       0.568     0.568     1.074    -0.490     1.074
  10       0.070     0.069     0.466    -0.040     0.467
  11       0.070     0.070     0.471    -0.040     0.471
  12       0.105     0.104     0.481    -0.073     0.481
  13       0.103     0.102     0.508    -0.070     0.509
  14       0.065     0.065     0.452    -0.037     0.452
  15       0.059     0.058     0.482    -0.028     0.483
  16       0.038     0.038     0.179    -0.026     0.179
  17       0.067     0.066     0.462    -0.037     0.463
  18       0.082     0.082     0.442    -0.053     0.442
  19       0.114     0.114     0.307    -0.093     0.307
  20       0.031     0.030     0.172    -0.019     0.172
  21       0.045     0.045     0.415    -0.019     0.416
  22       0.108     0.107     0.537    -0.073     0.537
  23       0.120     0.120     0.310    -0.099     0.311
  24       0.064     0.063     0.445    -0.035     0.446
  25       0.068     0.068     0.485    -0.038     0.485
  26       0.066     0.066     0.453    -0.037     0.453
  27       3.289     3.283     4.807    -5.516     4.812
  28       3.271     3.266     4.758    -5.486     4.764
  29       3.201     3.195     4.714    -5.370     4.720
  30       3.965     3.961     4.704    -6.617     4.708
  31       3.290     3.285     4.782    -5.519     4.788
  32       3.816     3.813     3.551    -5.919     3.554
  33       3.814     3.812     3.536    -5.918     3.539
  34       4.867     4.862     5.848    -7.645     5.853

Dipolar hyperfine coupling parameters (MHz)
 ---------------------------------------------------------------------
  ion      A_xx      A_yy      A_zz      A_xy      A_xz      A_yz
 ---------------------------------------------------------------------
   1      -0.138     0.073     0.065    -0.076     0.087     0.052
   2      -0.053     0.063    -0.010    -0.068     0.086     0.055
   3       0.083    -0.141     0.059     0.071     0.047    -0.090
   4       0.057    -0.113     0.056     0.095     0.032    -0.043
   5      -0.102     0.114    -0.012     0.017     0.109     0.142
   6      -0.007     0.041    -0.034     0.008    -0.106     0.033
   7       0.030     0.086    -0.116     0.009    -0.139     0.038
   8       0.137    -0.146     0.009    -0.007     0.034    -0.066
   9      -0.084    -0.083     0.168    -0.004    -0.071    -0.011
  10       0.069    -0.130     0.061    -0.073     0.049     0.087
  11       0.080    -0.140     0.060    -0.071     0.049     0.094
  12       0.006     0.027    -0.033     0.010    -0.141     0.012
  13       0.119    -0.108    -0.012    -0.026     0.099    -0.144
  14      -0.131     0.064     0.066     0.085     0.089    -0.049
  15       0.080    -0.069    -0.011     0.062     0.040    -0.089
  16       0.142     0.250    -0.392    -0.023     0.245     0.041
  17       0.072    -0.129     0.057     0.070     0.053    -0.093
  18      -0.014     0.047    -0.033     0.000    -0.118    -0.004
  19       0.119     0.213    -0.331     0.023    -0.241     0.050
  20       0.021     0.089    -0.110    -0.016    -0.053    -0.011
  21       0.038     0.100    -0.138    -0.010    -0.147    -0.041
  22      -0.136     0.118     0.018     0.007     0.035     0.068
  23       0.113     0.221    -0.334     0.019    -0.228     0.039
  24      -0.134     0.071     0.063    -0.085     0.086     0.047
  25      -0.110     0.051     0.059    -0.103     0.037     0.046
  26      -0.141     0.073     0.068     0.078     0.080    -0.047
  27       0.013    -0.008    -0.005    -0.004     0.002     0.013
  28       0.019     0.033    -0.052     0.003    -0.047     0.011
  29       0.002     0.009    -0.011     0.006    -0.032     0.013
  30       0.423     0.553    -0.976    -0.031     0.468     0.086
  31       0.011    -0.006    -0.006     0.005    -0.004    -0.010
  32      -0.365     0.260     0.105     0.128    -0.090     0.413
  33      -0.425     0.260     0.164    -0.056    -0.111    -0.374
  34      -0.513    -0.775     1.288     0.089    -0.786    -0.236
```

At Co3, atom 34 of the table, the tensor's principal values are -62.62, -63.93 and 126.55 V/Å². As 1 V/Å² is 10²⁰ V/m², Vzz = 12.655×10²¹ V/m², and η = |-6.262 − (-6.393)|/12.655 = 0.01. Its coupling is C_Q = eQVzz/h = 0.02418 × (420) × (12.655) = 128.520 MHz.

| Site | Atoms | Vzz (10²¹ V/m²) | η |
| --- | --- | --- | --- |
| F1 | 1 | +16.118 ± 0.841 | 0.13 ± <0.01 |
| F2 | 1 | +15.280 ± 0.816 | 0.26 ± 0.01 |
| F3 | 1 | +16.184 ± 0.823 | 0.17 ± <0.01 |
| F4 | 1 | +16.683 ± 0.873 | 0.19 ± <0.01 |
| F5 | 1 | +15.723 ± 0.811 | 0.33 ± 0.01 |
| F6 | 1 | +13.500 ± 0.790 | 0.17 ± 0.01 |
| F7 | 1 | +16.620 ± 0.860 | 0.14 ± <0.01 |
| F8 | 1 | +16.874 ± 0.850 | 0.13 ± <0.01 |
| F9 | 1 | +7.789 ± 0.514 | 0.04 ± <0.01 |
| F10 | 1 | +16.383 ± 0.993 | 0.18 ± 0.04 |
| F11 | 1 | +16.372 ± 0.953 | 0.18 ± 0.04 |
| F12 | 1 | +16.056 ± 0.800 | 0.20 ± <0.01 |
| F13 | 1 | +15.652 ± 0.815 | 0.25 ± 0.01 |
| F14 | 1 | +16.304 ± 0.942 | 0.19 ± 0.05 |
| F15 | 1 | +15.371 ± 0.814 | 0.23 ± 0.01 |
| F16 | 1 | +17.073 ± 1.111 | 0.02 ± <0.01 |
| F17 | 1 | +16.169 ± 0.827 | 0.15 ± 0.01 |
| F18 | 1 | +13.490 ± 0.804 | 0.20 ± 0.01 |
| F19 | 1 | +17.627 ± 0.635 | 0.02 ± <0.01 |
| F20 | 1 | +15.502 ± 0.835 | 0.28 ± <0.01 |
| F21 | 1 | +17.233 ± 0.946 | 0.14 ± 0.01 |
| F22 | 1 | +17.277 ± 0.873 | 0.21 ± <0.01 |
| F23 | 1 | +17.542 ± 0.640 | 0.02 ± <0.01 |
| F24 | 1 | +16.133 ± 0.820 | 0.16 ± <0.01 |
| F25 | 1 | +16.915 ± 0.884 | 0.18 ± <0.01 |
| F26 | 1 | +16.217 ± 0.955 | 0.18 ± 0.06 |
| Mn1 | 1 | +1.802 ± 0.019 | 0.21 ± 0.01 |
| Mn2 | 1 | -5.920 ± 0.015 | 0.05 ± <0.01 |
| Mn3 | 1 | -6.525 ± 0.057 | 0.03 ± <0.01 |
| Mn4 | 1 | +5.847 ± 0.631 | 0.00 ± <0.01 |
| Mn5 | 1 | +2.501 ± 0.079 | 0.18 ± <0.01 |
| Co1 | 1 | +8.541 ± 0.408 | 0.43 ± 0.06 |
| Co2 | 1 | +8.448 ± 0.996 | 0.38 ± 0.18 |
| Co3 | 1 | +12.655 ± 0.757 | 0.01 ± <0.01 |

| Site | Nucleus | C_Q (MHz) | Lines with no applied or hyperfine field (MHz) |
| --- | --- | --- | --- |
| Mn1 | ⁵⁵Mn | +14.38 ± 0.15 | 2.25, 4.28 |
| Mn2 | ⁵⁵Mn | -47.2 ± 0.1 | 7.1, 14.2 |
| Mn3 | ⁵⁵Mn | -52.1 ± 0.5 | 7.8, 15.6 |
| Mn4 | ⁵⁵Mn | +46.7 ± 5.0 | 7.0, 14.0 |
| Mn5 | ⁵⁵Mn | +19.95 ± 0.63 | 3.10, 5.95 |
| Co1 | ⁵⁹Co | +86.7 ± 4.1 | 9.4, 11.6, 18.2 |
| Co2 | ⁵⁹Co | +85.8 ± 10.1 | 8.7, 11.6, 18.1 |
| Co3 | ⁵⁹Co | +128.5 ± 7.7 | 9.2, 18.4, 27.5 |

A contact field is the valence coupling A_tot and the core's A_1c together. The table's values are r²SCAN's, but for its last column. At Mn4 the field is (4.002 + (-6.583)) × 13.000 = -33.55 T. A negative field opposes the cell's net magnetic moment. Moments are those inside a sphere round each atom.

| Site | Moment (μB) | Valence part (T) | Core part (T) | Contact field (T) | Largest dipolar part (T) | Contact field in LAK (T) |
| --- | --- | --- | --- | --- | --- | --- |
| F1 | +0.029 | +5.38 | -0.49 | +4.89 ± 0.49 | -2.70 | +5.38 |
| F2 | +0.020 | +5.58 | -0.29 | +5.29 ± 0.56 | -2.08 | +5.85 |
| F3 | +0.029 | +5.49 | -0.48 | +5.01 ± 0.56 | -2.72 | +5.56 |
| F4 | +0.026 | +5.71 | -0.42 | +5.29 ± 0.59 | -2.33 | +5.88 |
| F5 | +0.052 | +6.11 | -0.88 | +5.23 ± 0.46 | +2.97 | +5.68 |
| F6 | +0.036 | +5.01 | -0.62 | +4.38 ± 0.56 | -1.82 | +4.94 |
| F7 | +0.021 | +4.90 | -0.34 | +4.56 ± 0.55 | -2.73 | +5.11 |
| F8 | +0.057 | +6.41 | -0.99 | +5.42 ± 0.49 | -2.33 | +5.92 |
| F9 | +0.343 | +12.42 | -6.47 | +5.94 ± 1.65 | +2.25 | +7.59 |
| F10 | +0.030 | +5.81 | -0.49 | +5.32 ± 0.23 | -2.42 | +5.55 |
| F11 | +0.031 | +5.82 | -0.49 | +5.33 ± 0.27 | -2.55 | +5.60 |
| F12 | +0.053 | +5.51 | -0.92 | +4.59 ± 0.72 | -2.13 | +5.30 |
| F13 | +0.053 | +6.19 | -0.91 | +5.28 ± 0.43 | -2.90 | +5.71 |
| F14 | +0.029 | +5.43 | -0.47 | +4.97 ± 0.43 | -2.65 | +5.40 |
| F15 | +0.021 | +5.64 | -0.30 | +5.34 ± 0.57 | -2.11 | +5.92 |
| F16 | +0.012 | +1.98 | -0.30 | +1.68 ± 0.31 | -6.70 | +1.99 |
| F17 | +0.029 | +5.46 | -0.48 | +4.98 ± 0.56 | -2.66 | +5.54 |
| F18 | +0.040 | +5.29 | -0.68 | +4.62 ± 0.44 | -1.88 | +5.06 |
| F19 | +0.064 | +3.37 | -1.29 | +2.08 ± 0.70 | -5.75 | +2.78 |
| F20 | +0.009 | +1.59 | -0.20 | +1.39 ± 0.60 | -1.81 | +1.99 |
| F21 | +0.016 | +4.89 | -0.22 | +4.67 ± 0.49 | -3.04 | +5.16 |
| F22 | +0.055 | +6.49 | -0.95 | +5.54 ± 0.49 | +2.02 | +6.03 |
| F23 | +0.070 | +3.65 | -1.38 | +2.28 ± 0.48 | -5.63 | +2.76 |
| F24 | +0.028 | +5.30 | -0.47 | +4.84 ± 0.51 | -2.72 | +5.34 |
| F25 | +0.026 | +5.66 | -0.42 | +5.24 ± 0.57 | -2.40 | +5.81 |
| F26 | +0.029 | +5.41 | -0.48 | +4.93 ± 0.48 | -2.59 | +5.41 |
| Mn1 | +2.523 | +53.08 | -70.86 | -17.78 ± 8.63 | -0.30 | -9.15 |
| Mn2 | +2.514 | +52.49 | -70.63 | -18.14 ± 8.75 | -1.11 | -9.39 |
| Mn3 | +2.449 | +51.39 | -68.97 | -17.58 ± 9.13 | -0.54 | -8.45 |
| Mn4 | +3.109 | +52.03 | -85.58 | -33.55 ± 8.74 | -14.75 | -24.82 |
| Mn5 | +2.525 | +52.98 | -70.93 | -17.95 ± 8.45 | -0.24 | -9.50 |
| Co1 | +2.450 | +46.10 | -75.99 | -29.89 ± 0.86 | +7.23 | -30.75 |
| Co2 | +2.447 | +46.89 | -75.89 | -29.00 ± 1.92 | +7.82 | -30.93 |
| Co3 | +3.018 | +70.50 | -97.41 | -26.91 ± 3.61 | +20.40 | -23.30 |

### MnCoF6, a competing phase

Within 0.02 Å its space group is R-3, and its cell of 8 atoms has these vectors in Å, which fix x, y and z: a₁ = (-2.4321, 4.2125, 0.0000); a₂ = (2.4321, 4.2125, 0.0000); a₃ = (0.0000, 2.8083, -4.4047). Each atom's number in VASP's tables for this cell (a supercell has its own), its site and its fractional coordinates are:

```
  1 F1    0.37185 0.10385 0.76043
  2 F1    0.89615 0.23613 0.23957
  3 F1    0.76387 0.37185 0.76043
  4 F1    0.23613 0.62815 0.23957
  5 F1    0.10385 0.76387 0.76043
  6 F1    0.62815 0.89615 0.23957
  7 Mn1   0.00000 0.00000 0.00000
  8 Co1   0.50000 0.50000 0.50000
```

| Site | Atoms in the cell | Neighbours (within 1.2 times either atom's nearest, as they are or scaled by covalent radii, with no atom but hydrogen between; a cation among anions lists only those) |
| --- | --- | --- |
| F1 | 6 | 1 Mn at 1.82 Å; 1 Co at 1.98 Å |
| Mn1 | 1 | 6 F at 1.82 Å |
| Co1 | 1 | 6 F at 1.98 Å |

The main run is in r²SCAN, on a 10×10×9 mesh of k-points. Its settings, its last cycles and its gradients are:

```
ENCUT = 600
LASPH = True
EDIFF = 1.6e-06
ISMEAR = 0
SIGMA = 0.1
ISPIN = 2
METAGGA = R2SCAN
LEFG = True
LHYPERFINE = True
NGYROMAG = 1 1 1

       N       E                     dE             d eps       ncg     rms          rms(c)
DAV:  21    -0.698087129060E+02   -0.27607E-05   -0.15327E-05 96144   0.165E-01    0.257E-02
DAV:  22    -0.698086984651E+02    0.14441E-04   -0.19403E-05 85368   0.189E-01    0.842E-03
DAV:  23    -0.698086976847E+02    0.78045E-06   -0.54654E-06 72048   0.703E-02
   1 F= -.69808698E+02 E0= -.69808698E+02  d E =-.940373E-10  mag=     6.0000

Electric field gradients (V/A^2)
---------------------------------------------------------------------
 ion       V_xx      V_yy      V_zz      V_xy      V_xz      V_yz
---------------------------------------------------------------------
   1     -56.742    55.882     0.859   -29.551   -25.740   117.025
   2       2.120    -2.979     0.859    63.535   -88.481   -80.806
   3      53.305   -54.163     0.858   -33.984   114.219   -36.226
   4      53.305   -54.163     0.858   -33.984   114.219   -36.226
   5       2.120    -2.979     0.859    63.535   -88.481   -80.806
   6     -56.742    55.882     0.859   -29.551   -25.740   117.025
   7       2.916     2.910    -5.826     0.000    -0.000     0.003
   8     -44.083   -44.101    88.185     0.000    -0.002     0.004
```

For an error bar it is repeated in LAK, on a 10×10×9 mesh of k-points. Its settings, its last cycles and its gradients are:

```
ENCUT = 600
LASPH = True
EDIFF = 1.6e-06
ISMEAR = 0
SIGMA = 0.1
ISPIN = 2
METAGGA = LAK
LEFG = True
LHYPERFINE = True
NGYROMAG = 1 1 1

       N       E                     dE             d eps       ncg     rms          rms(c)
DAV:  24    -0.258333496892E+02    0.47689E-05   -0.39651E-06 61856   0.455E-02    0.367E-03
DAV:  25    -0.258333449662E+02    0.47229E-05   -0.13555E-06 57992   0.404E-02    0.170E-03
DAV:  26    -0.258333450854E+02   -0.11922E-06   -0.92609E-07 57560   0.249E-02
   1 F= -.25833345E+02 E0= -.25833345E+02  d E =-.284941E-07  mag=     6.0000

Electric field gradients (V/A^2)
---------------------------------------------------------------------
 ion       V_xx      V_yy      V_zz      V_xy      V_xz      V_yz
---------------------------------------------------------------------
   1     -54.152    52.879     1.273   -28.556   -25.062   110.605
   2       1.381    -2.655     1.274    60.618   -83.258   -77.007
   3      50.842   -52.115     1.272   -32.062   108.319   -33.601
   4      50.842   -52.115     1.272   -32.062   108.319   -33.601
   5       1.381    -2.655     1.274    60.618   -83.258   -77.007
   6     -54.152    52.879     1.273   -28.556   -25.062   110.605
   7       2.843     2.835    -5.677    -0.000     0.000     0.004
   8     -43.830   -43.847    87.676     0.000    -0.000     0.005
```

In r²SCAN, every nucleus was given a gyromagnetic ratio of 1 MHz/T, so a coupling in MHz, times half of the cell's moment of 6.000 μB, is a field in tesla.

```
Fermi contact (isotropic) hyperfine coupling parameter (MHz)
 -------------------------------------------------------------
  ion      A_pw      A_1PS     A_1AE     A_1c      A_tot
 -------------------------------------------------------------
   1       0.464     0.463     2.187    -0.322     2.189
   2       0.464     0.463     2.187    -0.322     2.189
   3       0.464     0.463     2.187    -0.322     2.189
   4       0.464     0.463     2.187    -0.322     2.189
   5       0.464     0.463     2.187    -0.322     2.189
   6       0.464     0.463     2.187    -0.322     2.189
   7      13.400    13.389    16.643   -22.546    16.654
   8      16.081    16.083    15.394   -25.016    15.391

Dipolar hyperfine coupling parameters (MHz)
 ---------------------------------------------------------------------
  ion      A_xx      A_yy      A_zz      A_xy      A_xz      A_yz
 ---------------------------------------------------------------------
   1       0.066    -0.136     0.070     0.533     0.387    -0.329
   2       0.376    -0.447     0.070    -0.354     0.092     0.500
   3      -0.547     0.477     0.070    -0.179    -0.479    -0.170
   4      -0.547     0.477     0.070    -0.179    -0.479    -0.170
   5       0.376    -0.447     0.070    -0.354     0.092     0.500
   6       0.066    -0.136     0.070     0.533     0.387    -0.329
   7       0.095     0.095    -0.191    -0.000    -0.000     0.000
   8      -1.400    -1.400     2.801     0.000    -0.000     0.000
```

In LAK, every nucleus was given a gyromagnetic ratio of 1 MHz/T, so a coupling in MHz, times half of the cell's moment of 6.000 μB, is a field in tesla.

```
Fermi contact (isotropic) hyperfine coupling parameter (MHz)
 -------------------------------------------------------------
  ion      A_pw      A_1PS     A_1AE     A_1c      A_tot
 -------------------------------------------------------------
   1       0.474     0.472     2.374    -0.320     2.376
   2       0.474     0.472     2.374    -0.320     2.376
   3       0.474     0.472     2.374    -0.320     2.376
   4       0.474     0.472     2.374    -0.320     2.376
   5       0.474     0.472     2.374    -0.320     2.376
   6       0.474     0.472     2.374    -0.320     2.376
   7      13.648    13.624    19.912   -22.834    19.936
   8      16.393    16.379    15.561   -25.473    15.575

Dipolar hyperfine coupling parameters (MHz)
 ---------------------------------------------------------------------
  ion      A_xx      A_yy      A_zz      A_xy      A_xz      A_yz
 ---------------------------------------------------------------------
   1       0.050    -0.117     0.067     0.524     0.375    -0.302
   2       0.378    -0.446     0.067    -0.334     0.074     0.476
   3      -0.529     0.462     0.067    -0.190    -0.449    -0.174
   4      -0.529     0.462     0.067    -0.190    -0.449    -0.174
   5       0.378    -0.446     0.067    -0.334     0.074     0.476
   6       0.050    -0.117     0.067     0.524     0.375    -0.302
   7       0.084     0.084    -0.168     0.000    -0.000     0.000
   8      -1.419    -1.419     2.838     0.000    -0.000     0.000
```

At Co1, atom 8 of the table, the tensor's principal values are -44.08, -44.10 and 88.19 V/Å². As 1 V/Å² is 10²⁰ V/m², Vzz = 8.819×10²¹ V/m², and η = |-4.408 − (-4.410)|/8.819 = 0.00. Its coupling is C_Q = eQVzz/h = 0.02418 × (420) × (8.819) = 89.557 MHz.

| Site | Atoms | Vzz (10²¹ V/m²) | η |
| --- | --- | --- | --- |
| F1 | 6 | +15.579 ± 0.801 | 0.18 ± 0.01 |
| Mn1 | 1 | -0.583 ± 0.015 | 0.00 ± <0.01 |
| Co1 | 1 | +8.819 ± 0.051 | 0.00 ± <0.01 |

| Site | Nucleus | C_Q (MHz) | Lines with no applied or hyperfine field (MHz) |
| --- | --- | --- | --- |
| Mn1 | ⁵⁵Mn | -4.65 ± 0.12 | 0.70, 1.39 |
| Co1 | ⁵⁹Co | +89.6 ± 0.5 | 6.4, 12.8, 19.2 |

A contact field is the valence coupling A_tot and the core's A_1c together. The table's values are r²SCAN's, but for its last column. At Co1 the field is (15.391 + (-25.016)) × 3.000 = -28.88 T. A negative field opposes the cell's net magnetic moment. Moments are those inside a sphere round each atom.

| Site | Moment (μB) | Valence part (T) | Core part (T) | Contact field (T) | Largest dipolar part (T) | Contact field in LAK (T) |
| --- | --- | --- | --- | --- | --- | --- |
| F1 | +0.058 | +6.57 | -0.97 | +5.60 ± 0.57 | -2.55 | +6.17 |
| Mn1 | +2.528 | +49.96 | -67.64 | -17.68 ± 8.98 | -0.57 | -8.69 |
| Co1 | +2.565 | +46.17 | -75.05 | -28.88 ± 0.82 | +8.40 | -29.69 |

### MnF4, a competing phase

Within 0.02 Å its space group is I41/a, and its cell of 40 atoms has these vectors in Å, which fix x, y and z: a₁ = (0.0000, 0.0000, -5.7537); a₂ = (6.2957, -6.2957, -2.8768); a₃ = (-6.2957, -6.2957, 2.8768). Each atom's number in VASP's tables for this cell (a supercell has its own), its site and its fractional coordinates are:

```
  1 F1    0.07877 0.15519 0.10532
  2 F1    0.98396 0.39468 0.65519
  3 F1    0.72345 0.60532 0.34481
  4 F1    0.12864 0.84481 0.89468
  5 F1    0.67123 0.34481 0.39468
  6 F1    0.76604 0.10532 0.84481
  7 F1    0.02655 0.89468 0.15519
  8 F1    0.62136 0.65519 0.60532
  9 F2    0.87082 0.36145 0.89690
 10 F2    0.98227 0.60310 0.86145
 11 F2    0.72392 0.39690 0.13855
 12 F2    0.33537 0.63855 0.10310
 13 F2    0.87918 0.13855 0.60310
 14 F2    0.76773 0.89690 0.63855
 15 F2    0.02608 0.10310 0.36145
 16 F2    0.41463 0.86145 0.39690
 17 F3    0.45357 0.91292 0.14169
 18 F3    0.11648 0.35831 0.41292
 19 F3    0.06187 0.64169 0.58708
 20 F3    0.22479 0.08708 0.85831
 21 F3    0.29643 0.58708 0.35831
 22 F3    0.63352 0.14169 0.08708
 23 F3    0.68813 0.85831 0.91292
 24 F3    0.52521 0.41292 0.64169
 25 F4    0.46024 0.11190 0.34242
 26 F4    0.32214 0.15758 0.61190
 27 F4    0.86782 0.84242 0.38810
 28 F4    0.22972 0.88810 0.65758
 29 F4    0.28976 0.38810 0.15758
 30 F4    0.42786 0.34242 0.88810
 31 F4    0.88218 0.65758 0.11190
 32 F4    0.52028 0.61190 0.84242
 33 Mn1   0.26425 0.00737 0.24940
 34 Mn1   0.02161 0.25060 0.50737
 35 Mn1   0.76485 0.74940 0.49263
 36 Mn1   0.02222 0.99263 0.75060
 37 Mn1   0.48575 0.49263 0.25060
 38 Mn1   0.72839 0.24940 0.99263
 39 Mn1   0.98515 0.75060 0.00737
 40 Mn1   0.72778 0.50737 0.74940
```

| Site | Atoms in the cell | Neighbours (within 1.2 times either atom's nearest, as they are or scaled by covalent radii, with no atom but hydrogen between; a cation among anions lists only those) |
| --- | --- | --- |
| F1 | 8 | 2 Mn at 1.85–1.93 Å |
| F2 | 8 | 2 Mn at 1.85–1.93 Å |
| F3 | 8 | 1 Mn at 1.70 Å |
| F4 | 8 | 1 Mn at 1.70 Å |
| Mn1 | 8 | 6 F at 1.70–1.93 Å |

The main run is in r²SCAN+U, on a 5×3×3 mesh of k-points. Its settings, its last cycles and its gradients are:

```
ENCUT = 600
LASPH = True
EDIFF = 8e-06
ISMEAR = 0
SIGMA = 0.03
ISPIN = 2
LDAU = True
LDAUL = -1 2
LDAUU = 0.0 2.7
METAGGA = R2SCAN
LEFG = True
LHYPERFINE = True
NGYROMAG = 1 1

       N       E                     dE             d eps       ncg     rms          rms(c)
DAV:  17    -0.320262830081E+03    0.14115E-03   -0.23463E-04 24550   0.335E-01    0.176E-02
DAV:  18    -0.320262856109E+03   -0.26028E-04   -0.28585E-04 27860   0.115E-01    0.289E-02
DAV:  19    -0.320262851225E+03    0.48838E-05   -0.65170E-06 12600   0.531E-02
   1 F= -.32026285E+03 E0= -.32026285E+03  d E =-.257526E-53  mag=    23.9999

Electric field gradients (V/A^2)
---------------------------------------------------------------------
 ion       V_xx      V_yy      V_zz      V_xy      V_xz      V_yz
---------------------------------------------------------------------
   1     129.436  -103.223   -26.213     0.986    82.854     8.715
   2    -103.221   129.430   -26.208    -1.009     8.696   -82.863
   3    -103.218   129.431   -26.214    -1.007    -8.742    82.891
   4     129.435  -103.226   -26.210     0.994   -82.897    -8.723
   5     129.436  -103.223   -26.213     0.986    82.854     8.715
   6    -103.221   129.430   -26.208    -1.009     8.696   -82.863
   7    -103.218   129.431   -26.214    -1.007    -8.742    82.891
   8     129.435  -103.226   -26.210     0.994   -82.897    -8.723
   9     134.797  -109.261   -25.536    -2.428   -54.814     7.017
  10    -109.257   134.794   -25.537     2.412     6.992    54.799
  11    -109.257   134.796   -25.539     2.408    -7.036   -54.788
  12     134.801  -109.263   -25.538    -2.426    54.772    -7.012
  13     134.797  -109.261   -25.536    -2.428   -54.814     7.017
  14    -109.257   134.794   -25.537     2.412     6.992    54.799
  15    -109.257   134.796   -25.539     2.408    -7.036   -54.788
  16     134.801  -109.263   -25.538    -2.426    54.772    -7.012
  17     -87.983    67.958    20.026     9.432    -9.374  -141.263
  18      67.961   -87.987    20.026    -9.450  -141.295     9.348
  19      67.964   -87.992    20.028    -9.453   141.234    -9.335
  20     -87.986    67.959    20.026     9.434     9.312   141.267
  21     -87.983    67.958    20.026     9.432    -9.374  -141.263
  22      67.961   -87.987    20.026    -9.450  -141.295     9.348
  23      67.964   -87.992    20.028    -9.453   141.234    -9.335
  24     -87.986    67.959    20.026     9.434     9.312   141.267
  25     -89.833    59.620    30.212    -7.959    -7.915   142.993
  26      59.629   -89.837    30.209     7.946   142.971     7.900
  27      59.624   -89.836    30.211     7.947  -143.017    -7.885
  28     -89.833    59.623    30.209    -7.971     7.869  -142.993
  29     -89.833    59.620    30.212    -7.959    -7.915   142.993
  30      59.629   -89.837    30.209     7.946   142.971     7.900
  31      59.624   -89.836    30.211     7.947  -143.017    -7.885
  32     -89.833    59.623    30.209    -7.971     7.869  -142.993
  33      42.023   -17.220   -24.802    -0.262     4.534     1.960
  34     -17.223    42.023   -24.801     0.260     1.960    -4.533
  35     -17.222    42.024   -24.802     0.259    -1.954     4.529
  36      42.022   -17.222   -24.800    -0.258    -4.527    -1.955
  37      42.023   -17.220   -24.802    -0.262     4.534     1.960
  38     -17.223    42.023   -24.801     0.260     1.960    -4.533
  39     -17.222    42.024   -24.802     0.259    -1.954     4.529
  40      42.022   -17.222   -24.800    -0.258    -4.527    -1.955
```

For an error bar it is repeated in LAK+U, on a 5×3×3 mesh of k-points. Its settings, its last cycles and its gradients are:

```
ENCUT = 600
LASPH = True
EDIFF = 8e-06
ISMEAR = 0
SIGMA = 0.03
ISPIN = 2
LDAU = True
LDAUL = -1 2
LDAUU = 0.0 2.7
METAGGA = LAK
LEFG = True
LHYPERFINE = True
NGYROMAG = 1 1

       N       E                     dE             d eps       ncg     rms          rms(c)
DAV:  21    -0.142657154063E+03    0.83909E-05   -0.48251E-06 12600   0.309E-02    0.446E-03
DAV:  22    -0.142657145183E+03    0.88799E-05   -0.32737E-06 12600   0.318E-02    0.254E-03
DAV:  23    -0.142657148449E+03   -0.32660E-05   -0.27622E-06 12600   0.203E-02
   1 F= -.14265715E+03 E0= -.14265715E+03  d E =-.230428E-16  mag=    24.0000

Electric field gradients (V/A^2)
---------------------------------------------------------------------
 ion       V_xx      V_yy      V_zz      V_xy      V_xz      V_yz
---------------------------------------------------------------------
   1     123.176   -97.804   -25.372     0.798    78.989     8.396
   2     -97.803   123.171   -25.368    -0.819     8.381   -78.995
   3     -97.800   123.172   -25.372    -0.817    -8.418    79.019
   4     123.176   -97.807   -25.369     0.806   -79.023    -8.403
   5     123.176   -97.804   -25.372     0.798    78.989     8.396
   6     -97.803   123.171   -25.368    -0.819     8.381   -78.995
   7     -97.800   123.172   -25.372    -0.817    -8.418    79.019
   8     123.176   -97.807   -25.369     0.806   -79.023    -8.403
   9     127.985  -103.461   -24.524    -2.209   -52.858     6.696
  10    -103.457   127.983   -24.525     2.195     6.676    52.846
  11    -103.457   127.984   -24.527     2.191    -6.711   -52.837
  12     127.988  -103.462   -24.526    -2.207    52.825    -6.692
  13     127.985  -103.461   -24.524    -2.209   -52.858     6.696
  14    -103.457   127.983   -24.525     2.195     6.676    52.846
  15    -103.457   127.984   -24.527     2.191    -6.711   -52.837
  16     127.988  -103.462   -24.526    -2.207    52.825    -6.692
  17     -84.232    65.292    18.941     8.788    -9.098  -135.995
  18      65.294   -84.236    18.942    -8.804  -136.021     9.077
  19      65.297   -84.240    18.943    -8.807   135.972    -9.066
  20     -84.235    65.293    18.942     8.790     9.048   135.998
  21     -84.232    65.292    18.941     8.788    -9.098  -135.995
  22      65.294   -84.236    18.942    -8.804  -136.021     9.077
  23      65.297   -84.240    18.943    -8.807   135.972    -9.066
  24     -84.235    65.293    18.942     8.790     9.048   135.998
  25     -85.912    57.142    28.770    -7.379    -7.624   137.597
  26      57.150   -85.916    28.766     7.368   137.579     7.613
  27      57.146   -85.914    28.768     7.368  -137.617    -7.600
  28     -85.912    57.145    28.766    -7.390     7.587  -137.597
  29     -85.912    57.142    28.770    -7.379    -7.624   137.597
  30      57.150   -85.916    28.766     7.368   137.579     7.613
  31      57.146   -85.914    28.768     7.368  -137.617    -7.600
  32     -85.912    57.145    28.766    -7.390     7.587  -137.597
  33      41.822   -17.809   -24.012    -0.227     4.576     1.880
  34     -17.812    41.822   -24.011     0.225     1.881    -4.575
  35     -17.812    41.823   -24.012     0.225    -1.873     4.570
  36      41.821   -17.812   -24.010    -0.224    -4.568    -1.874
  37      41.822   -17.809   -24.012    -0.227     4.576     1.880
  38     -17.812    41.822   -24.011     0.225     1.881    -4.575
  39     -17.812    41.823   -24.012     0.225    -1.873     4.570
  40      41.821   -17.812   -24.010    -0.224    -4.568    -1.874
```

In r²SCAN, every nucleus was given a gyromagnetic ratio of 1 MHz/T, so a coupling in MHz, times half of the cell's moment of 24.000 μB, is a field in tesla.

```
Fermi contact (isotropic) hyperfine coupling parameter (MHz)
 -------------------------------------------------------------
  ion      A_pw      A_1PS     A_1AE     A_1c      A_tot
 -------------------------------------------------------------
   1       0.030     0.029     0.135    -0.020     0.135
   2       0.030     0.029     0.135    -0.020     0.135
   3       0.030     0.029     0.135    -0.020     0.135
   4       0.030     0.029     0.135    -0.020     0.135
   5       0.030     0.029     0.135    -0.020     0.135
   6       0.030     0.029     0.135    -0.020     0.135
   7       0.030     0.029     0.135    -0.020     0.135
   8       0.030     0.029     0.135    -0.020     0.135
   9       0.007     0.007     0.157     0.002     0.157
  10       0.007     0.007     0.157     0.002     0.157
  11       0.007     0.007     0.157     0.002     0.157
  12       0.007     0.007     0.157     0.002     0.157
  13       0.007     0.007     0.157     0.002     0.157
  14       0.007     0.007     0.157     0.002     0.157
  15       0.007     0.007     0.157     0.002     0.157
  16       0.007     0.007     0.157     0.002     0.157
  17       0.107     0.106     0.253    -0.089     0.254
  18       0.107     0.106     0.253    -0.089     0.254
  19       0.107     0.106     0.253    -0.089     0.254
  20       0.107     0.106     0.253    -0.089     0.254
  21       0.107     0.106     0.253    -0.089     0.254
  22       0.107     0.106     0.253    -0.089     0.254
  23       0.107     0.106     0.253    -0.089     0.254
  24       0.107     0.106     0.253    -0.089     0.254
  25       0.104     0.103     0.246    -0.086     0.246
  26       0.104     0.103     0.246    -0.086     0.246
  27       0.104     0.103     0.246    -0.086     0.246
  28       0.104     0.103     0.246    -0.086     0.246
  29       0.104     0.103     0.246    -0.086     0.246
  30       0.104     0.103     0.246    -0.086     0.246
  31       0.104     0.103     0.246    -0.086     0.246
  32       0.104     0.103     0.246    -0.086     0.246
  33       3.354     3.351     4.085    -5.655     4.087
  34       3.354     3.351     4.085    -5.655     4.087
  35       3.354     3.351     4.085    -5.655     4.087
  36       3.354     3.351     4.085    -5.655     4.087
  37       3.354     3.351     4.085    -5.655     4.087
  38       3.354     3.351     4.085    -5.655     4.087
  39       3.354     3.351     4.085    -5.655     4.087
  40       3.354     3.351     4.085    -5.655     4.087

Dipolar hyperfine coupling parameters (MHz)
 ---------------------------------------------------------------------
  ion      A_xx      A_yy      A_zz      A_xy      A_xz      A_yz
 ---------------------------------------------------------------------
   1      -0.104     0.120    -0.016     0.010    -0.067    -0.017
   2       0.120    -0.104    -0.016    -0.010    -0.017     0.067
   3       0.120    -0.104    -0.016    -0.010     0.017    -0.067
   4      -0.104     0.120    -0.016     0.010     0.067     0.017
   5      -0.104     0.120    -0.016     0.010    -0.067    -0.017
   6       0.120    -0.104    -0.016    -0.010    -0.017     0.067
   7       0.120    -0.104    -0.016    -0.010     0.017    -0.067
   8      -0.104     0.120    -0.016     0.010     0.067     0.017
   9      -0.122     0.139    -0.018    -0.006    -0.045    -0.010
  10       0.139    -0.122    -0.018     0.006    -0.010     0.045
  11       0.139    -0.122    -0.018     0.006     0.010    -0.045
  12      -0.122     0.139    -0.018    -0.006     0.045     0.010
  13      -0.122     0.139    -0.018    -0.006    -0.045    -0.010
  14       0.139    -0.122    -0.018     0.006    -0.010     0.045
  15       0.139    -0.122    -0.018     0.006     0.010    -0.045
  16      -0.122     0.139    -0.018    -0.006     0.045     0.010
  17       0.285    -0.253    -0.032    -0.014     0.031     0.326
  18      -0.253     0.285    -0.032     0.014     0.326    -0.031
  19      -0.253     0.285    -0.032     0.014    -0.326     0.031
  20       0.285    -0.253    -0.032    -0.014    -0.031    -0.326
  21       0.285    -0.253    -0.032    -0.014     0.031     0.326
  22      -0.253     0.285    -0.032     0.014     0.326    -0.031
  23      -0.253     0.285    -0.032     0.014    -0.326     0.031
  24       0.285    -0.253    -0.032    -0.014    -0.031    -0.326
  25       0.278    -0.221    -0.056     0.008     0.020    -0.341
  26      -0.221     0.278    -0.056    -0.008    -0.341    -0.020
  27      -0.221     0.278    -0.056    -0.008     0.341     0.020
  28       0.278    -0.221    -0.056     0.008    -0.020     0.341
  29       0.278    -0.221    -0.056     0.008     0.020    -0.341
  30      -0.221     0.278    -0.056    -0.008    -0.341    -0.020
  31      -0.221     0.278    -0.056    -0.008     0.341     0.020
  32       0.278    -0.221    -0.056     0.008    -0.020     0.341
  33       0.042    -0.146     0.104     0.001    -0.026    -0.010
  34      -0.146     0.042     0.104    -0.001    -0.010     0.026
  35      -0.146     0.042     0.104    -0.001     0.010    -0.026
  36       0.042    -0.146     0.104     0.001     0.026     0.010
  37       0.042    -0.146     0.104     0.001    -0.026    -0.010
  38      -0.146     0.042     0.104    -0.001    -0.010     0.026
  39      -0.146     0.042     0.104    -0.001     0.010    -0.026
  40       0.042    -0.146     0.104     0.001     0.026     0.010
```

In LAK, every nucleus was given a gyromagnetic ratio of 1 MHz/T, so a coupling in MHz, times half of the cell's moment of 24.000 μB, is a field in tesla.

```
Fermi contact (isotropic) hyperfine coupling parameter (MHz)
 -------------------------------------------------------------
  ion      A_pw      A_1PS     A_1AE     A_1c      A_tot
 -------------------------------------------------------------
   1       0.033     0.033     0.181    -0.021     0.181
   2       0.033     0.033     0.181    -0.021     0.181
   3       0.033     0.033     0.181    -0.021     0.181
   4       0.033     0.033     0.181    -0.021     0.181
   5       0.033     0.033     0.181    -0.021     0.181
   6       0.033     0.033     0.181    -0.021     0.181
   7       0.033     0.033     0.181    -0.021     0.181
   8       0.033     0.033     0.181    -0.021     0.181
   9       0.011     0.010     0.197     0.002     0.198
  10       0.011     0.010     0.197     0.002     0.198
  11       0.011     0.010     0.197     0.002     0.198
  12       0.011     0.010     0.197     0.002     0.198
  13       0.011     0.010     0.197     0.002     0.198
  14       0.011     0.010     0.197     0.002     0.198
  15       0.011     0.010     0.197     0.002     0.198
  16       0.011     0.010     0.197     0.002     0.198
  17       0.100     0.099     0.286    -0.080     0.287
  18       0.100     0.099     0.286    -0.080     0.287
  19       0.100     0.099     0.286    -0.080     0.287
  20       0.100     0.099     0.286    -0.080     0.287
  21       0.100     0.099     0.286    -0.080     0.287
  22       0.100     0.099     0.286    -0.080     0.287
  23       0.100     0.099     0.286    -0.080     0.287
  24       0.100     0.099     0.286    -0.080     0.287
  25       0.098     0.097     0.280    -0.078     0.280
  26       0.098     0.097     0.280    -0.078     0.280
  27       0.098     0.097     0.280    -0.078     0.280
  28       0.098     0.097     0.280    -0.078     0.280
  29       0.098     0.097     0.280    -0.078     0.280
  30       0.098     0.097     0.280    -0.078     0.280
  31       0.098     0.097     0.280    -0.078     0.280
  32       0.098     0.097     0.280    -0.078     0.280
  33       3.422     3.416     4.922    -5.738     4.928
  34       3.422     3.416     4.922    -5.738     4.928
  35       3.422     3.416     4.922    -5.738     4.928
  36       3.422     3.416     4.922    -5.738     4.928
  37       3.422     3.416     4.922    -5.738     4.928
  38       3.422     3.416     4.922    -5.738     4.928
  39       3.422     3.416     4.922    -5.738     4.928
  40       3.422     3.416     4.922    -5.738     4.928

Dipolar hyperfine coupling parameters (MHz)
 ---------------------------------------------------------------------
  ion      A_xx      A_yy      A_zz      A_xy      A_xz      A_yz
 ---------------------------------------------------------------------
   1      -0.094     0.113    -0.019     0.010    -0.063    -0.017
   2       0.113    -0.094    -0.019    -0.010    -0.017     0.063
   3       0.113    -0.094    -0.019    -0.010     0.017    -0.063
   4      -0.094     0.113    -0.019     0.010     0.063     0.017
   5      -0.094     0.113    -0.019     0.010    -0.063    -0.017
   6       0.113    -0.094    -0.019    -0.010    -0.017     0.063
   7       0.113    -0.094    -0.019    -0.010     0.017    -0.063
   8      -0.094     0.113    -0.019     0.010     0.063     0.017
   9      -0.112     0.132    -0.020    -0.006    -0.051    -0.010
  10       0.132    -0.112    -0.020     0.006    -0.010     0.051
  11       0.132    -0.112    -0.020     0.006     0.010    -0.051
  12      -0.112     0.132    -0.020    -0.006     0.051     0.010
  13      -0.112     0.132    -0.020    -0.006    -0.051    -0.010
  14       0.132    -0.112    -0.020     0.006    -0.010     0.051
  15       0.132    -0.112    -0.020     0.006     0.010    -0.051
  16      -0.112     0.132    -0.020    -0.006     0.051     0.010
  17       0.284    -0.255    -0.029    -0.014     0.031     0.325
  18      -0.255     0.284    -0.029     0.014     0.325    -0.031
  19      -0.255     0.284    -0.029     0.014    -0.325     0.031
  20       0.284    -0.255    -0.029    -0.014    -0.031    -0.325
  21       0.284    -0.255    -0.029    -0.014     0.031     0.325
  22      -0.255     0.284    -0.029     0.014     0.325    -0.031
  23      -0.255     0.284    -0.029     0.014    -0.325     0.031
  24       0.284    -0.255    -0.029    -0.014    -0.031    -0.325
  25       0.277    -0.225    -0.052     0.008     0.020    -0.340
  26      -0.225     0.277    -0.052    -0.008    -0.340    -0.020
  27      -0.225     0.277    -0.052    -0.008     0.340     0.020
  28       0.277    -0.225    -0.052     0.008    -0.020     0.340
  29       0.277    -0.225    -0.052     0.008     0.020    -0.340
  30      -0.225     0.277    -0.052    -0.008    -0.340    -0.020
  31      -0.225     0.277    -0.052    -0.008     0.340     0.020
  32       0.277    -0.225    -0.052     0.008    -0.020     0.340
  33       0.043    -0.137     0.094     0.001    -0.021    -0.010
  34      -0.137     0.043     0.094    -0.001    -0.010     0.021
  35      -0.137     0.043     0.094    -0.001     0.010    -0.021
  36       0.043    -0.137     0.094     0.001     0.021     0.010
  37       0.043    -0.137     0.094     0.001    -0.021    -0.010
  38      -0.137     0.043     0.094    -0.001    -0.010     0.021
  39      -0.137     0.043     0.094    -0.001     0.010    -0.021
  40       0.043    -0.137     0.094     0.001     0.021     0.010
```

At Mn1, atom 33 of the table, the tensor's principal values are -16.76, -25.57 and 42.33 V/Å². As 1 V/Å² is 10²⁰ V/m², Vzz = 4.233×10²¹ V/m², and η = |-1.676 − (-2.557)|/4.233 = 0.21. Its coupling is C_Q = eQVzz/h = 0.02418 × (330) × (4.233) = 33.776 MHz.

| Site | Atoms | Vzz (10²¹ V/m²) | η |
| --- | --- | --- | --- |
| F1 | 8 | +16.537 ± 0.797 | 0.27 ± <0.01 |
| F2 | 8 | +15.181 ± 0.723 | 0.45 ± 0.01 |
| F3 | 8 | +18.791 ± 0.724 | 0.06 ± <0.01 |
| F4 | 8 | +18.911 ± 0.741 | 0.05 ± <0.01 |
| Mn1 | 8 | +4.233 ± 0.019 | 0.21 ± 0.03 |

| Site | Nucleus | C_Q (MHz) | Lines with no applied or hyperfine field (MHz) |
| --- | --- | --- | --- |
| Mn1 | ⁵⁵Mn | +33.8 ± 0.2 | 5.3, 10.0 |

A contact field is the valence coupling A_tot and the core's A_1c together. The table's values are r²SCAN's, but for its last column. At Mn1 the field is (4.087 + (-5.655)) × 12.000 = -18.82 T. A negative field opposes the cell's net magnetic moment. Moments are those inside a sphere round each atom.

| Site | Moment (μB) | Valence part (T) | Core part (T) | Contact field (T) | Largest dipolar part (T) | Contact field in LAK (T) |
| --- | --- | --- | --- | --- | --- | --- |
| F1 | +0.012 | +1.62 | -0.24 | +1.38 ± 0.54 | -1.68 | +1.92 |
| F2 | -0.001 | +1.88 | +0.02 | +1.91 ± 0.49 | +1.68 | +2.40 |
| F3 | +0.053 | +3.05 | -1.07 | +1.98 ± 0.50 | -5.85 | +2.48 |
| F4 | +0.051 | +2.95 | -1.03 | +1.92 ± 0.50 | -5.88 | +2.42 |
| Mn1 | +2.412 | +49.04 | -67.86 | -18.82 ± 9.10 | -1.76 | -9.72 |

### Pictures

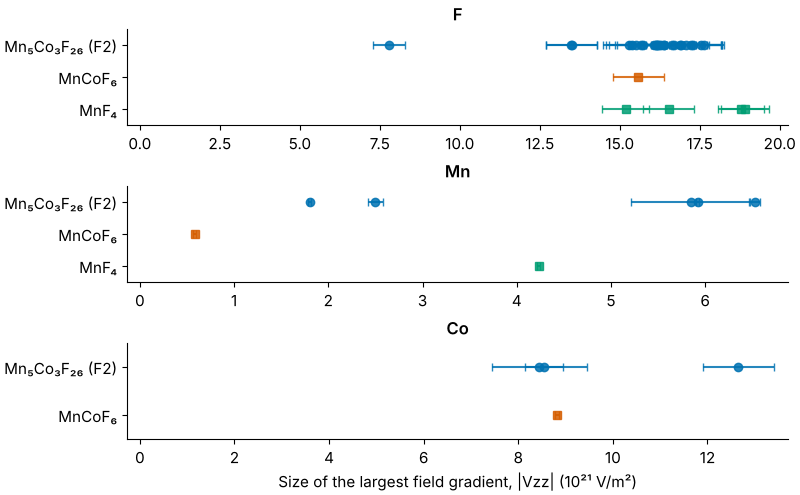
The size of the largest principal field gradient, |Vzz|, at each site of Mn5Co3F26 (F2), as circles, and of its competing phases, as squares, in VASP's r²SCAN+U (with no U in MnCoF6). A bar is the change to LAK. Each element has its own scale.

### Wall times

Each is the whole time from the start to the converged result. Like runs can differ several times over from one machine to another.

```
VASP, r²SCAN+U, field gradients and hyperfine couplings with parallel spins, Mn5Co3F26 (F2-14), 34 atoms, 600 eV, 5×5×2 k-points: 51.0 min on 60 virtual CPU cores (AMD EPYC)
VASP, LAK+U, field gradients and hyperfine couplings with parallel spins, Mn5Co3F26 (F2-14), 34 atoms, 600 eV, 5×5×2 k-points: 39.1 min on 60 virtual CPU cores (Intel(R) Xeon(R) Processor)
VASP, r²SCAN, field gradients and hyperfine couplings with parallel spins, MnCoF6, 8 atoms, 600 eV, 10×10×9 k-points: 32.0 min on 16 virtual CPU cores (AMD EPYC)
VASP, LAK, field gradients and hyperfine couplings with parallel spins, MnCoF6, 8 atoms, 600 eV, 10×10×9 k-points: 34.5 min on 16 virtual CPU cores (AMD EPYC)
VASP, r²SCAN+U, field gradients and hyperfine couplings with parallel spins, MnF4, 40 atoms, 600 eV, 5×3×3 k-points: 15.3 min on 60 virtual CPU cores (Intel(R) Xeon(R) Processor)
VASP, LAK+U, field gradients and hyperfine couplings with parallel spins, MnF4, 40 atoms, 600 eV, 5×3×3 k-points: 24.2 min on 60 virtual CPU cores (Intel(R) Xeon(R) Processor)
```

## Valence photoemission of Mn5Co3F26, polymorph F2

An X-ray ejects a valence electron from close to a nucleus, where its orbital is much as in the free atom. So the spectrum is the density of filled states, with each element's s, p, d and f parts weighted by that atomic shell's cross-section: I(E) = Σ (σ/s) × D(E), with s the share that is explained below. The weights fall at different rates as the photons harden, so two photon energies tell the orbitals apart.

The states are from r²SCAN+U, at a cutoff of 500 eV, on the structure that r²SCAN+rVV10 relaxed, and are repeated in LAK, a meta-GGA of another design, for an error bar. Their energies are Kohn–Sham levels, which put localised bands at too small a binding energy. Spin–orbit splitting, satellites, lifetimes and the angle of emission are left out. Spectra are broadened to 0.6 eV at half height.

A cross-section is for a whole electron, while D(E) counts only the part of each state that lies inside the atoms' spheres. So each cross-section is divided by the share of the free atom's orbital that lies inside the same sphere. That is rough where the share is small, as for a cation's empty outer shells.

Nothing bound by more than 34 eV is shown.

Ordering of polymorph F2: F2-14, P1, 34 atoms, standing for orderings with 100% of the polymorph's weight at 300 K. Taken as metals: MnCoF6.

Spins in F2-14 are parallel (ferromagnetic), as relaxed, which need not be the lowest order; in MnCoF6 are parallel (ferromagnetic), as relaxed, which need not be the lowest order; in MnF4 are parallel (ferromagnetic), as relaxed, which need not be the lowest order. U − J is 2.7 eV on Mn (set by half of HSE06's gap) and 3.3 eV on Co (set by HSE06's moment), in r²SCAN and LAK alike. The orbitals' filling isn't controlled, so a shell that can be filled in several ways need not be in the lowest, or in the same one in every run. There is no Hubbard U in MnCoF6, since metals and phases without spin get none, so a comparison between a phase with it and one without mixes two methods, which ± leaves out.

For reference, MnCoF6 and MnF4 are relaxed in the same way and put through the same calculation, but for the U. They made up the lowest mixture of competing phases at 0 K in the learned potential of the structure search. DFT may favour another mixture, so a sample that split could hold other phases, with other spectra.

The cross-sections are calculated for free atoms in their ground configurations, in the Hartree–Fock–Slater model, without relativity. For each electron of a shell l they are σ = (4π²αω/3)[l R(l − 1)² + (l + 1) R(l + 1)²]/(2l + 1), with R the radial dipole integral to the continuum. Each orbital is given the cross-section of the element's outermost shell of that kind. Where the filled s or p shell beneath is in the valence too, states within 6 eV of that deep band's peak are given the deep shell's cross-section instead. A d or f part with no such shell in the valence is mostly the neighbours' tails, and gets no weight.

| Shell | Level in the free atom (eV) | Barns per electron at 1.5 keV | Barns per electron at 6 keV | Radius set for the sphere (Å) | Share inside it |
| --- | --- | --- | --- | --- | --- |
| F 2s | -35.9 | 1400 | 29.8 | 0.85 | 0.908 |
| F 2p | -17.0 | 126 | 0.679 | 0.85 | 0.846 |
| Mn 4s | -7.2 | 308 | 14.9 | 1.39 | 0.402 |
| Mn 4p | -3.6 | 81 | 1.36 | 1.39 | 0.135 |
| Mn 3d | -12.1 | 278 | 1.03 | 1.39 | 0.973 |
| Co 4s | -7.7 | 350 | 17.8 | 1.26 | 0.376 |
| Co 4p | -3.7 | 93.3 | 1.74 | 1.26 | 0.116 |
| Co 3d | -14.2 | 506 | 2.09 | 1.26 | 0.975 |

### Mn5Co3F26, polymorph F2, ordering F2-14

In r²SCAN+U, on a 6×5×2 mesh, the highest filled level is at 0.5260 eV. The settings and the last cycles are below, and then, as a sample of VASP's projections, those of the highest filled band of spin up at the first k-point. The atoms are 26 F, 5 Mn, 3 Co, in that order.

```
ENCUT = 500
ISMEAR = 0
SIGMA = 0.03
ISPIN = 2
LDAU = True
LDAUL = -1 2 2
LDAUU = 0.0 2.7 3.3
METAGGA = R2SCAN
LORBIT = 1
RWIGS = 0.85 1.39 1.26

       N       E                     dE             d eps       ncg     rms          rms(c)
DAV:  60    -0.281213590091E+03   -0.79309E-04   -0.11305E-04 20709   0.114E-01    0.462E-02
DAV:  61    -0.281213617582E+03   -0.27491E-04   -0.13342E-04 21672   0.859E-02
   1 F= -.28121362E+03 E0= -.28121362E+03  d E =-.989955E-32  mag=    26.0001

band   167 # energy   -0.23493332 # occ.  1.00000000
ion      s     py     pz     px    dxy    dyz    dz2    dxz  x2-y2  fy3x2   fxyz   fyz2    fz3   fxz2   fzx2    fx3    tot
    1  0.000  0.000  0.000  0.000  0.000  0.000  0.000  0.000  0.000  0.000  0.000  0.000  0.000  0.000  0.000  0.000  0.000
    2  0.002  0.026  0.042  0.001  0.000  0.000  0.000  0.000  0.000  0.000  0.000  0.000  0.000  0.000  0.000  0.000  0.071
    3  0.000  0.000  0.000  0.000  0.000  0.000  0.000  0.000  0.000  0.000  0.000  0.000  0.000  0.000  0.000  0.000  0.000
    4  0.003  0.001  0.030  0.036  0.001  0.000  0.000  0.000  0.000  0.000  0.000  0.000  0.000  0.000  0.000  0.000  0.071
    5  0.000  0.000  0.000  0.000  0.000  0.000  0.000  0.000  0.000  0.000  0.000  0.000  0.000  0.000  0.000  0.000  0.000
    6  0.000  0.002  0.001  0.001  0.000  0.000  0.000  0.000  0.000  0.000  0.000  0.000  0.000  0.000  0.000  0.000  0.004
    7  0.000  0.000  0.000  0.000  0.000  0.000  0.000  0.000  0.000  0.000  0.000  0.000  0.000  0.000  0.000  0.000  0.001
    8  0.000  0.000  0.000  0.000  0.000  0.000  0.000  0.000  0.000  0.000  0.000  0.000  0.000  0.000  0.000  0.000  0.000
    9  0.000  0.001  0.000  0.000  0.000  0.000  0.000  0.000  0.000  0.000  0.000  0.000  0.000  0.000  0.000  0.000  0.001
   10  0.000  0.000  0.000  0.000  0.000  0.000  0.000  0.000  0.000  0.000  0.000  0.000  0.000  0.000  0.000  0.000  0.000
   11  0.000  0.000  0.001  0.000  0.000  0.000  0.000  0.000  0.000  0.000  0.000  0.000  0.000  0.000  0.000  0.000  0.001
   12  0.000  0.000  0.000  0.000  0.000  0.000  0.000  0.000  0.000  0.000  0.000  0.000  0.000  0.000  0.000  0.000  0.000
   13  0.000  0.000  0.000  0.000  0.000  0.000  0.000  0.000  0.000  0.000  0.000  0.000  0.000  0.000  0.000  0.000  0.000
   14  0.000  0.000  0.003  0.000  0.000  0.000  0.000  0.000  0.000  0.000  0.000  0.000  0.000  0.000  0.000  0.000  0.003
   15  0.002  0.000  0.047  0.021  0.000  0.000  0.000  0.000  0.000  0.000  0.000  0.000  0.000  0.000  0.000  0.000  0.071
   16  0.000  0.003  0.001  0.005  0.000  0.000  0.000  0.000  0.000  0.000  0.000  0.000  0.000  0.000  0.000  0.000  0.009
   17  0.000  0.000  0.000  0.000  0.000  0.000  0.000  0.000  0.000  0.000  0.000  0.000  0.000  0.000  0.000  0.000  0.000
   18  0.000  0.000  0.001  0.000  0.000  0.000  0.000  0.000  0.000  0.000  0.000  0.000  0.000  0.000  0.000  0.000  0.001
   19  0.000  0.001  0.000  0.001  0.000  0.000  0.000  0.000  0.000  0.000  0.000  0.000  0.000  0.000  0.000  0.000  0.003
   20  0.000  0.000  0.000  0.000  0.000  0.000  0.000  0.000  0.000  0.000  0.000  0.000  0.000  0.000  0.000  0.000  0.000
   21  0.000  0.000  0.000  0.000  0.000  0.000  0.000  0.000  0.000  0.000  0.000  0.000  0.000  0.000  0.000  0.000  0.001
   22  0.000  0.000  0.000  0.000  0.000  0.000  0.000  0.000  0.000  0.000  0.000  0.000  0.000  0.000  0.000  0.000  0.000
   23  0.000  0.001  0.000  0.000  0.000  0.000  0.000  0.000  0.000  0.000  0.000  0.000  0.000  0.000  0.000  0.000  0.001
   24  0.000  0.000  0.000  0.000  0.000  0.000  0.000  0.000  0.000  0.000  0.000  0.000  0.000  0.000  0.000  0.000  0.000
   25  0.003  0.028  0.025  0.002  0.001  0.000  0.000  0.000  0.000  0.000  0.000  0.000  0.000  0.000  0.000  0.000  0.058
   26  0.000  0.000  0.000  0.000  0.000  0.000  0.000  0.000  0.000  0.000  0.000  0.000  0.000  0.000  0.000  0.000  0.001
   27  0.000  0.000  0.000  0.000  0.000  0.000  0.000  0.000  0.000  0.000  0.000  0.000  0.000  0.000  0.000  0.000  0.000
   28  0.000  0.000  0.000  0.000  0.165  0.001  0.000  0.002  0.002  0.000  0.000  0.000  0.000  0.000  0.000  0.000  0.170
   29  0.000  0.000  0.000  0.000  0.000  0.000  0.000  0.000  0.000  0.000  0.000  0.000  0.000  0.000  0.000  0.000  0.000
   30  0.000  0.000  0.000  0.000  0.431  0.005  0.000  0.002  0.018  0.000  0.000  0.000  0.000  0.000  0.000  0.000  0.457
   31  0.000  0.000  0.000  0.000  0.000  0.000  0.000  0.000  0.000  0.000  0.000  0.000  0.000  0.000  0.000  0.000  0.000
   32  0.000  0.000  0.000  0.000  0.000  0.000  0.004  0.000  0.001  0.000  0.000  0.000  0.000  0.000  0.000  0.000  0.006
   33  0.000  0.000  0.000  0.000  0.000  0.000  0.002  0.000  0.000  0.000  0.000  0.000  0.000  0.000  0.000  0.000  0.003
   34  0.000  0.000  0.000  0.000  0.000  0.000  0.000  0.000  0.000  0.000  0.000  0.000  0.000  0.000  0.000  0.000  0.000
tot    0.011  0.064  0.151  0.070  0.598  0.007  0.007  0.005  0.021  0.000  0.000  0.000  0.000  0.000  0.000  0.000  0.934
```

In LAK+U, on a 6×5×2 mesh, the highest filled level is at 0.8253 eV. The settings and the last cycles are below, and then, as a sample of VASP's projections, those of the highest filled band of spin up at the first k-point. The atoms are 26 F, 5 Mn, 3 Co, in that order.

```
ENCUT = 500
ISMEAR = 0
SIGMA = 0.03
ISPIN = 2
LDAU = True
LDAUL = -1 2 2
LDAUU = 0.0 2.7 3.3
METAGGA = LAK
LORBIT = 1
RWIGS = 0.85 1.39 1.26

       N       E                     dE             d eps       ncg     rms          rms(c)
DAV: 189    -0.105677998999E+03   -0.44566E-03   -0.13673E-04 21582   0.300E-01    0.431E-01
DAV: 190    -0.105677967079E+03    0.31920E-04   -0.67578E-05 18864   0.103E-01
   1 F= -.10567797E+03 E0= -.10567797E+03  d E =-.971323E-16  mag=    26.0010

band   167 # energy   -0.27293446 # occ.  1.00000000
ion      s     py     pz     px    dxy    dyz    dz2    dxz  x2-y2  fy3x2   fxyz   fyz2    fz3   fxz2   fzx2    fx3    tot
    1  0.000  0.000  0.000  0.000  0.000  0.000  0.000  0.000  0.000  0.000  0.000  0.000  0.000  0.000  0.000  0.000  0.000
    2  0.002  0.025  0.039  0.000  0.000  0.000  0.000  0.000  0.000  0.000  0.000  0.000  0.000  0.000  0.000  0.000  0.067
    3  0.000  0.000  0.001  0.001  0.000  0.000  0.000  0.000  0.000  0.000  0.000  0.000  0.000  0.000  0.000  0.000  0.002
    4  0.003  0.001  0.030  0.037  0.000  0.000  0.000  0.000  0.000  0.000  0.000  0.000  0.000  0.000  0.000  0.000  0.070
    5  0.000  0.000  0.000  0.000  0.000  0.000  0.000  0.000  0.000  0.000  0.000  0.000  0.000  0.000  0.000  0.000  0.000
    6  0.000  0.003  0.001  0.001  0.000  0.000  0.000  0.000  0.000  0.000  0.000  0.000  0.000  0.000  0.000  0.000  0.006
    7  0.000  0.000  0.001  0.000  0.000  0.000  0.000  0.000  0.000  0.000  0.000  0.000  0.000  0.000  0.000  0.000  0.001
    8  0.000  0.000  0.000  0.000  0.000  0.000  0.000  0.000  0.000  0.000  0.000  0.000  0.000  0.000  0.000  0.000  0.000
    9  0.000  0.002  0.000  0.000  0.000  0.000  0.000  0.000  0.000  0.000  0.000  0.000  0.000  0.000  0.000  0.000  0.002
   10  0.000  0.000  0.000  0.000  0.000  0.000  0.000  0.000  0.000  0.000  0.000  0.000  0.000  0.000  0.000  0.000  0.000
   11  0.000  0.000  0.001  0.000  0.000  0.000  0.000  0.000  0.000  0.000  0.000  0.000  0.000  0.000  0.000  0.000  0.001
   12  0.000  0.000  0.000  0.000  0.000  0.000  0.000  0.000  0.000  0.000  0.000  0.000  0.000  0.000  0.000  0.000  0.000
   13  0.000  0.000  0.000  0.000  0.000  0.000  0.000  0.000  0.000  0.000  0.000  0.000  0.000  0.000  0.000  0.000  0.000
   14  0.000  0.001  0.003  0.000  0.000  0.000  0.000  0.000  0.000  0.000  0.000  0.000  0.000  0.000  0.000  0.000  0.004
   15  0.002  0.000  0.046  0.018  0.000  0.000  0.000  0.000  0.000  0.000  0.000  0.000  0.000  0.000  0.000  0.000  0.066
   16  0.000  0.006  0.002  0.016  0.000  0.000  0.000  0.000  0.000  0.000  0.000  0.000  0.000  0.000  0.000  0.000  0.023
   17  0.000  0.000  0.001  0.001  0.000  0.000  0.000  0.000  0.000  0.000  0.000  0.000  0.000  0.000  0.000  0.000  0.001
   18  0.000  0.000  0.002  0.001  0.000  0.000  0.000  0.000  0.000  0.000  0.000  0.000  0.000  0.000  0.000  0.000  0.004
   19  0.000  0.005  0.000  0.003  0.000  0.000  0.000  0.000  0.000  0.000  0.000  0.000  0.000  0.000  0.000  0.000  0.007
   20  0.000  0.000  0.000  0.001  0.000  0.000  0.000  0.000  0.000  0.000  0.000  0.000  0.000  0.000  0.000  0.000  0.001
   21  0.000  0.000  0.001  0.001  0.000  0.000  0.000  0.000  0.000  0.000  0.000  0.000  0.000  0.000  0.000  0.000  0.002
   22  0.000  0.000  0.000  0.000  0.000  0.000  0.000  0.000  0.000  0.000  0.000  0.000  0.000  0.000  0.000  0.000  0.000
   23  0.000  0.001  0.000  0.003  0.000  0.000  0.000  0.000  0.000  0.000  0.000  0.000  0.000  0.000  0.000  0.000  0.003
   24  0.000  0.000  0.000  0.000  0.000  0.000  0.000  0.000  0.000  0.000  0.000  0.000  0.000  0.000  0.000  0.000  0.000
   25  0.003  0.027  0.022  0.001  0.001  0.000  0.000  0.000  0.000  0.000  0.000  0.000  0.000  0.000  0.000  0.000  0.053
   26  0.000  0.001  0.000  0.000  0.000  0.000  0.000  0.000  0.000  0.000  0.000  0.000  0.000  0.000  0.000  0.000  0.001
   27  0.000  0.000  0.000  0.000  0.000  0.000  0.000  0.000  0.000  0.000  0.000  0.000  0.000  0.000  0.000  0.000  0.000
   28  0.000  0.000  0.000  0.000  0.140  0.001  0.000  0.002  0.002  0.000  0.000  0.000  0.000  0.000  0.000  0.000  0.146
   29  0.000  0.000  0.000  0.000  0.000  0.000  0.000  0.000  0.000  0.000  0.000  0.000  0.000  0.000  0.000  0.000  0.001
   30  0.000  0.000  0.000  0.000  0.411  0.005  0.001  0.005  0.023  0.000  0.000  0.000  0.000  0.000  0.000  0.000  0.445
   31  0.000  0.000  0.000  0.000  0.000  0.000  0.000  0.000  0.000  0.000  0.000  0.000  0.000  0.000  0.000  0.000  0.001
   32  0.000  0.000  0.000  0.000  0.001  0.000  0.006  0.000  0.000  0.000  0.000  0.000  0.000  0.000  0.000  0.000  0.008
   33  0.000  0.000  0.000  0.000  0.001  0.000  0.010  0.001  0.000  0.000  0.000  0.000  0.000  0.000  0.000  0.000  0.013
   34  0.000  0.000  0.000  0.000  0.000  0.000  0.000  0.000  0.000  0.000  0.000  0.000  0.000  0.000  0.000  0.000  0.000
tot    0.010  0.070  0.150  0.085  0.556  0.006  0.019  0.008  0.025  0.000  0.000  0.000  0.000  0.000  0.000  0.000  0.931
```

The filled states of r²SCAN+U, per eV and atom, summed from VASP's projections with a Gaussian of standard deviation 0.15 eV, and the two spectra in barns per eV and atom, are below. Rows with next to no filled states are left out.

| Binding energy (eV) | F s | F p | Mn s | Mn p | Mn d | Mn f | Co s | Co p | Co d | At 1.5 keV | At 6 keV |
| --- | --- | --- | --- | --- | --- | --- | --- | --- | --- | --- | --- |
| -0.4 | 0.000 | 0.000 | 0.000 | 0.000 | 0.000 | 0.000 | 0.000 | 0.000 | 0.002 | 15.5 | 0.0671 |
| -0.2 | 0.000 | 0.007 | 0.000 | 0.000 | 0.001 | 0.000 | 0.000 | 0.000 | 0.054 | 48.1 | 0.209 |
| 0.0 | 0.000 | 0.028 | 0.000 | 0.001 | 0.008 | 0.001 | 0.000 | 0.000 | 0.224 | 83 | 0.364 |
| 0.2 | 0.001 | 0.031 | 0.000 | 0.001 | 0.025 | 0.001 | 0.000 | 0.000 | 0.182 | 81.5 | 0.366 |
| 0.4 | 0.001 | 0.020 | 0.000 | 0.001 | 0.035 | 0.000 | 0.000 | 0.000 | 0.029 | 50.5 | 0.239 |
| 0.6 | 0.000 | 0.015 | 0.000 | 0.000 | 0.023 | 0.000 | 0.000 | 0.000 | 0.004 | 33.6 | 0.172 |
| 0.8 | 0.001 | 0.056 | 0.000 | 0.001 | 0.020 | 0.001 | 0.000 | 0.000 | 0.037 | 49.4 | 0.257 |
| 1.0 | 0.001 | 0.162 | 0.000 | 0.002 | 0.042 | 0.003 | 0.000 | 0.000 | 0.110 | 82 | 0.421 |
| 1.2 | 0.001 | 0.178 | 0.000 | 0.002 | 0.046 | 0.003 | 0.000 | 0.000 | 0.126 | 111 | 0.563 |
| 1.4 | 0.001 | 0.239 | 0.000 | 0.002 | 0.050 | 0.004 | 0.000 | 0.000 | 0.147 | 137 | 0.69 |
| 1.6 | 0.001 | 0.402 | 0.001 | 0.003 | 0.062 | 0.006 | 0.000 | 0.001 | 0.198 | 155 | 0.783 |
| 1.8 | 0.001 | 0.428 | 0.001 | 0.002 | 0.071 | 0.006 | 0.000 | 0.001 | 0.130 | 147 | 0.757 |
| 2.0 | 0.001 | 0.362 | 0.000 | 0.001 | 0.058 | 0.005 | 0.000 | 0.001 | 0.065 | 131 | 0.686 |
| 2.2 | 0.001 | 0.461 | 0.000 | 0.002 | 0.061 | 0.005 | 0.000 | 0.000 | 0.064 | 139 | 0.747 |
| 2.4 | 0.001 | 0.704 | 0.001 | 0.004 | 0.092 | 0.009 | 0.000 | 0.001 | 0.066 | 174 | 0.98 |
| 2.6 | 0.002 | 1.035 | 0.002 | 0.007 | 0.111 | 0.015 | 0.001 | 0.002 | 0.058 | 213 | 1.27 |
| 2.8 | 0.003 | 1.196 | 0.003 | 0.009 | 0.100 | 0.020 | 0.001 | 0.003 | 0.055 | 233 | 1.47 |
| 3.0 | 0.003 | 1.136 | 0.003 | 0.010 | 0.082 | 0.021 | 0.002 | 0.004 | 0.052 | 229 | 1.51 |
| 3.2 | 0.004 | 0.968 | 0.003 | 0.011 | 0.067 | 0.019 | 0.002 | 0.004 | 0.051 | 208 | 1.44 |
| 3.4 | 0.004 | 0.799 | 0.003 | 0.012 | 0.056 | 0.017 | 0.002 | 0.004 | 0.048 | 185 | 1.34 |
| 3.6 | 0.004 | 0.675 | 0.003 | 0.014 | 0.051 | 0.015 | 0.002 | 0.005 | 0.045 | 168 | 1.3 |
| 3.8 | 0.005 | 0.611 | 0.005 | 0.018 | 0.057 | 0.013 | 0.002 | 0.005 | 0.047 | 161 | 1.31 |
| 4.0 | 0.006 | 0.540 | 0.006 | 0.020 | 0.072 | 0.010 | 0.002 | 0.004 | 0.055 | 155 | 1.29 |
| 4.2 | 0.005 | 0.456 | 0.005 | 0.017 | 0.080 | 0.007 | 0.001 | 0.003 | 0.064 | 147 | 1.16 |
| 4.4 | 0.003 | 0.394 | 0.003 | 0.012 | 0.078 | 0.006 | 0.001 | 0.002 | 0.072 | 138 | 1.02 |
| 4.6 | 0.002 | 0.353 | 0.002 | 0.011 | 0.081 | 0.005 | 0.001 | 0.002 | 0.079 | 135 | 0.96 |
| 4.8 | 0.002 | 0.390 | 0.002 | 0.021 | 0.086 | 0.006 | 0.001 | 0.004 | 0.057 | 140 | 1.06 |
| 5.0 | 0.002 | 0.493 | 0.003 | 0.038 | 0.088 | 0.007 | 0.001 | 0.007 | 0.040 | 154 | 1.28 |
| 5.2 | 0.002 | 0.551 | 0.004 | 0.048 | 0.090 | 0.008 | 0.002 | 0.010 | 0.041 | 166 | 1.49 |
| 5.4 | 0.002 | 0.523 | 0.007 | 0.047 | 0.087 | 0.007 | 0.002 | 0.010 | 0.047 | 167 | 1.61 |
| 5.6 | 0.002 | 0.423 | 0.010 | 0.036 | 0.088 | 0.005 | 0.003 | 0.009 | 0.052 | 162 | 1.64 |
| 5.8 | 0.002 | 0.371 | 0.011 | 0.026 | 0.118 | 0.004 | 0.004 | 0.007 | 0.045 | 162 | 1.7 |
| 6.0 | 0.003 | 0.403 | 0.018 | 0.018 | 0.194 | 0.003 | 0.004 | 0.007 | 0.041 | 175 | 1.9 |
| 6.2 | 0.003 | 0.430 | 0.028 | 0.013 | 0.261 | 0.002 | 0.005 | 0.006 | 0.038 | 188 | 2.15 |
| 6.4 | 0.003 | 0.379 | 0.028 | 0.009 | 0.257 | 0.002 | 0.008 | 0.004 | 0.035 | 189 | 2.3 |
| 6.6 | 0.002 | 0.370 | 0.028 | 0.007 | 0.255 | 0.001 | 0.012 | 0.003 | 0.036 | 178 | 2.26 |
| 6.8 | 0.002 | 0.308 | 0.026 | 0.004 | 0.214 | 0.001 | 0.011 | 0.002 | 0.029 | 152 | 1.96 |
| 7.0 | 0.001 | 0.204 | 0.017 | 0.002 | 0.155 | 0.000 | 0.006 | 0.002 | 0.027 | 120 | 1.44 |
| 7.2 | 0.000 | 0.135 | 0.007 | 0.001 | 0.106 | 0.000 | 0.005 | 0.001 | 0.042 | 95.3 | 0.965 |
| 7.4 | 0.000 | 0.079 | 0.002 | 0.001 | 0.055 | 0.000 | 0.004 | 0.001 | 0.108 | 79.4 | 0.629 |
| 7.6 | 0.000 | 0.032 | 0.001 | 0.001 | 0.016 | 0.000 | 0.001 | 0.000 | 0.097 | 60.3 | 0.389 |
| 7.8 | 0.000 | 0.020 | 0.001 | 0.001 | 0.005 | 0.000 | 0.000 | 0.000 | 0.049 | 40.6 | 0.237 |
| 8.0 | 0.000 | 0.017 | 0.001 | 0.000 | 0.004 | 0.000 | 0.000 | 0.000 | 0.038 | 30 | 0.174 |
| 8.2 | 0.001 | 0.019 | 0.001 | 0.000 | 0.003 | 0.000 | 0.000 | 0.000 | 0.047 | 25.9 | 0.153 |
| 8.4 | 0.001 | 0.015 | 0.001 | 0.000 | 0.002 | 0.000 | 0.000 | 0.000 | 0.037 | 19.1 | 0.113 |
| 8.6 | 0.000 | 0.002 | 0.000 | 0.000 | 0.000 | 0.000 | 0.000 | 0.000 | 0.006 | 9.08 | 0.0536 |
| 21.8 | 0.002 | 0.000 | 0.000 | 0.000 | 0.000 | 0.000 | 0.000 | 0.000 | 0.000 | 44.9 | 0.952 |
| 22.0 | 0.047 | 0.000 | 0.001 | 0.002 | 0.002 | 0.001 | 0.000 | 0.000 | 0.000 | 156 | 3.3 |
| 22.2 | 0.240 | 0.002 | 0.003 | 0.009 | 0.009 | 0.004 | 0.001 | 0.001 | 0.001 | 315 | 6.68 |
| 22.4 | 0.339 | 0.002 | 0.004 | 0.013 | 0.013 | 0.006 | 0.001 | 0.001 | 0.001 | 383 | 8.11 |
| 22.6 | 0.184 | 0.001 | 0.002 | 0.008 | 0.008 | 0.004 | 0.000 | 0.000 | 0.000 | 296 | 6.28 |
| 22.8 | 0.040 | 0.000 | 0.000 | 0.001 | 0.002 | 0.001 | 0.000 | 0.000 | 0.000 | 213 | 4.51 |
| 23.0 | 0.108 | 0.000 | 0.000 | 0.001 | 0.003 | 0.000 | 0.000 | 0.001 | 0.001 | 331 | 6.99 |
| 23.2 | 0.383 | 0.001 | 0.001 | 0.005 | 0.010 | 0.003 | 0.001 | 0.003 | 0.004 | 707 | 14.9 |
| 23.4 | 0.770 | 0.001 | 0.001 | 0.019 | 0.018 | 0.009 | 0.001 | 0.003 | 0.003 | 1250 | 26.5 |
| 23.6 | 1.323 | 0.002 | 0.003 | 0.036 | 0.032 | 0.017 | 0.001 | 0.004 | 0.004 | 1700 | 35.9 |
| 23.8 | 1.265 | 0.002 | 0.008 | 0.028 | 0.035 | 0.013 | 0.002 | 0.004 | 0.004 | 1690 | 35.9 |
| 24.0 | 0.791 | 0.001 | 0.015 | 0.014 | 0.019 | 0.006 | 0.003 | 0.002 | 0.002 | 1270 | 27.2 |
| 24.2 | 0.401 | 0.001 | 0.015 | 0.005 | 0.005 | 0.002 | 0.002 | 0.001 | 0.001 | 788 | 17 |
| 24.4 | 0.253 | 0.001 | 0.015 | 0.001 | 0.001 | 0.000 | 0.001 | 0.001 | 0.000 | 443 | 9.67 |
| 24.6 | 0.117 | 0.000 | 0.007 | 0.000 | 0.000 | 0.000 | 0.001 | 0.000 | 0.000 | 223 | 4.89 |
| 24.8 | 0.018 | 0.000 | 0.001 | 0.000 | 0.000 | 0.000 | 0.000 | 0.000 | 0.000 | 84.2 | 1.86 |
| 25.0 | 0.001 | 0.000 | 0.000 | 0.000 | 0.000 | 0.000 | 0.000 | 0.000 | 0.000 | 20.7 | 0.457 |

The peaks at 1.5 keV are below. A peak's place in LAK is the energy that has the same share of the electrons above it.

| Phase | Binding energy (eV) | In LAK (eV) | Height (b/eV per atom) | Made of |
| --- | --- | --- | --- | --- |
| F2-14 | 0.1 ± 0.1 | 0.2 | 88 | Co d 89% |
| F2-14 | 1.6 ± 0.3 | 1.9 | 155 | Co d 52%, F p 34%, Mn d 11% |
| F2-14 | 2.9 ± 0.3 | 3.2 | 234 | F p 70%, Co d 12%, Mn d 11% |
| F2-14 | 6.3 ± 0.3 | 6.6 | 190 | Mn d 37%, F p 31%, Mn s 11%, Co d 10% |
| F2-14 | 22.4 ± 0.9 | 23.3 | 383 | F s 97% |
| F2-14 | 23.7 ± 0.9 | 24.6 | 1760 | F s 98% |

### MnCoF6, a competing phase

In r²SCAN, on a 9×9×9 mesh, the Fermi level is at 2.3702 eV. The settings and the last cycles are below, and then, as a sample of VASP's projections, those of the highest filled band of spin up at the first k-point. The atoms are 6 F, 1 Mn, 1 Co, in that order.

```
ENCUT = 500
ISMEAR = 0
SIGMA = 0.1
ISPIN = 2
METAGGA = R2SCAN
LORBIT = 1
RWIGS = 0.85 1.39 1.26

       N       E                     dE             d eps       ncg     rms          rms(c)
DAV:  20    -0.697703250820E+02   -0.16017E-04   -0.66022E-05 25832   0.254E-01    0.273E-02
DAV:  21    -0.697703295475E+02   -0.44655E-05   -0.14728E-05 18224   0.134E-01
   1 F= -.69770330E+02 E0= -.69770330E+02  d E =-.935016E-10  mag=     5.9996

band    40 # energy    0.68488566 # occ.  1.00000000
ion      s     py     pz     px    dxy    dyz    dz2    dxz  x2-y2  fy3x2   fxyz   fyz2    fz3   fxz2   fzx2    fx3    tot
    1  0.001  0.009  0.001  0.056  0.000  0.000  0.000  0.000  0.000  0.000  0.000  0.000  0.000  0.000  0.000  0.000  0.068
    2  0.000  0.015  0.004  0.013  0.000  0.000  0.000  0.000  0.000  0.000  0.000  0.000  0.000  0.000  0.000  0.000  0.033
    3  0.000  0.008  0.001  0.000  0.000  0.000  0.000  0.000  0.000  0.000  0.000  0.000  0.000  0.000  0.000  0.000  0.009
    4  0.000  0.008  0.001  0.000  0.000  0.000  0.000  0.000  0.000  0.000  0.000  0.000  0.000  0.000  0.000  0.000  0.009
    5  0.000  0.015  0.004  0.013  0.000  0.000  0.000  0.000  0.000  0.000  0.000  0.000  0.000  0.000  0.000  0.000  0.033
    6  0.001  0.009  0.001  0.056  0.000  0.000  0.000  0.000  0.000  0.000  0.000  0.000  0.000  0.000  0.000  0.000  0.068
    7  0.000  0.000  0.000  0.000  0.009  0.035  0.000  0.011  0.088  0.000  0.000  0.000  0.000  0.000  0.000  0.000  0.143
    8  0.000  0.000  0.000  0.000  0.074  0.436  0.000  0.003  0.074  0.000  0.000  0.000  0.000  0.000  0.000  0.000  0.586
tot    0.003  0.064  0.013  0.139  0.083  0.471  0.000  0.014  0.162  0.000  0.000  0.000  0.000  0.000  0.000  0.000  0.950
```

In LAK, on a 9×9×9 mesh, the Fermi level is at 2.5431 eV. The settings and the last cycles are below, and then, as a sample of VASP's projections, those of the highest filled band of spin up at the first k-point. The atoms are 6 F, 1 Mn, 1 Co, in that order.

```
ENCUT = 500
ISMEAR = 0
SIGMA = 0.1
ISPIN = 2
METAGGA = LAK
LORBIT = 1
RWIGS = 0.85 1.39 1.26

       N       E                     dE             d eps       ncg     rms          rms(c)
DAV:  20    -0.258644774552E+02   -0.24566E-04   -0.51749E-05 25752   0.218E-01    0.177E-02
DAV:  21    -0.258644827155E+02   -0.52604E-05   -0.59237E-06 17688   0.779E-02
   1 F= -.25864483E+02 E0= -.25864483E+02  d E =-.310882E-07  mag=     5.9996

band    40 # energy    0.65206832 # occ.  1.00000000
ion      s     py     pz     px    dxy    dyz    dz2    dxz  x2-y2  fy3x2   fxyz   fyz2    fz3   fxz2   fzx2    fx3    tot
    1  0.001  0.008  0.002  0.056  0.000  0.000  0.000  0.000  0.000  0.000  0.000  0.000  0.000  0.000  0.000  0.000  0.068
    2  0.001  0.018  0.004  0.019  0.000  0.000  0.000  0.000  0.000  0.000  0.000  0.000  0.000  0.000  0.000  0.000  0.042
    3  0.000  0.004  0.000  0.000  0.000  0.000  0.000  0.000  0.000  0.000  0.000  0.000  0.000  0.000  0.000  0.000  0.004
    4  0.000  0.004  0.000  0.000  0.000  0.000  0.000  0.000  0.000  0.000  0.000  0.000  0.000  0.000  0.000  0.000  0.004
    5  0.001  0.018  0.004  0.019  0.000  0.000  0.000  0.000  0.000  0.000  0.000  0.000  0.000  0.000  0.000  0.000  0.042
    6  0.001  0.008  0.002  0.056  0.000  0.000  0.000  0.000  0.000  0.000  0.000  0.000  0.000  0.000  0.000  0.000  0.068
    7  0.000  0.000  0.000  0.000  0.001  0.043  0.000  0.016  0.074  0.000  0.000  0.000  0.000  0.000  0.000  0.000  0.135
    8  0.000  0.000  0.000  0.000  0.055  0.397  0.000  0.027  0.106  0.000  0.000  0.000  0.000  0.000  0.000  0.000  0.585
tot    0.004  0.060  0.013  0.150  0.057  0.441  0.000  0.043  0.180  0.000  0.000  0.000  0.000  0.000  0.000  0.000  0.949
```

The filled states of r²SCAN, per eV and atom, summed from VASP's projections with a Gaussian of standard deviation 0.15 eV, and the two spectra in barns per eV and atom, are below. Rows with next to no filled states are left out.

| Binding energy (eV) | F s | F p | Mn s | Mn p | Mn d | Mn f | Co s | Co p | Co d | At 1.5 keV | At 6 keV |
| --- | --- | --- | --- | --- | --- | --- | --- | --- | --- | --- | --- |
| 0.0 | 0.000 | 0.000 | 0.000 | 0.000 | 0.000 | 0.000 | 0.000 | 0.000 | 0.002 | 23.5 | 0.101 |
| 0.2 | 0.000 | 0.005 | 0.000 | 0.000 | 0.002 | 0.000 | 0.000 | 0.000 | 0.068 | 82.1 | 0.354 |
| 0.4 | 0.001 | 0.029 | 0.000 | 0.001 | 0.013 | 0.001 | 0.000 | 0.000 | 0.396 | 159 | 0.684 |
| 0.6 | 0.001 | 0.032 | 0.000 | 0.001 | 0.020 | 0.001 | 0.000 | 0.000 | 0.472 | 170 | 0.734 |
| 0.8 | 0.000 | 0.007 | 0.000 | 0.000 | 0.007 | 0.000 | 0.000 | 0.000 | 0.122 | 103 | 0.442 |
| 1.0 | 0.000 | 0.000 | 0.000 | 0.000 | 0.001 | 0.000 | 0.000 | 0.000 | 0.007 | 40 | 0.176 |
| 1.2 | 0.000 | 0.003 | 0.000 | 0.000 | 0.000 | 0.000 | 0.000 | 0.000 | 0.007 | 36.9 | 0.181 |
| 1.4 | 0.001 | 0.037 | 0.000 | 0.001 | 0.006 | 0.001 | 0.000 | 0.000 | 0.100 | 92.2 | 0.459 |
| 1.6 | 0.004 | 0.125 | 0.001 | 0.004 | 0.030 | 0.002 | 0.000 | 0.000 | 0.343 | 169 | 0.828 |
| 1.8 | 0.003 | 0.121 | 0.001 | 0.003 | 0.038 | 0.002 | 0.000 | 0.000 | 0.372 | 214 | 1.03 |
| 2.0 | 0.002 | 0.086 | 0.001 | 0.002 | 0.030 | 0.001 | 0.000 | 0.000 | 0.407 | 216 | 1.01 |
| 2.2 | 0.002 | 0.067 | 0.001 | 0.002 | 0.031 | 0.001 | 0.000 | 0.000 | 0.370 | 175 | 0.807 |
| 2.4 | 0.001 | 0.021 | 0.000 | 0.001 | 0.015 | 0.000 | 0.000 | 0.000 | 0.123 | 107 | 0.493 |
| 2.6 | 0.000 | 0.017 | 0.000 | 0.000 | 0.016 | 0.000 | 0.000 | 0.000 | 0.028 | 74 | 0.335 |
| 2.8 | 0.000 | 0.107 | 0.000 | 0.000 | 0.112 | 0.000 | 0.000 | 0.000 | 0.087 | 98.9 | 0.448 |
| 3.0 | 0.001 | 0.216 | 0.000 | 0.001 | 0.256 | 0.001 | 0.001 | 0.001 | 0.128 | 135 | 0.622 |
| 3.2 | 0.001 | 0.190 | 0.000 | 0.001 | 0.241 | 0.001 | 0.001 | 0.001 | 0.092 | 138 | 0.648 |
| 3.4 | 0.001 | 0.132 | 0.000 | 0.000 | 0.157 | 0.001 | 0.001 | 0.001 | 0.084 | 118 | 0.568 |
| 3.6 | 0.000 | 0.152 | 0.000 | 0.000 | 0.100 | 0.001 | 0.000 | 0.001 | 0.066 | 109 | 0.558 |
| 3.8 | 0.001 | 0.482 | 0.000 | 0.001 | 0.051 | 0.003 | 0.001 | 0.002 | 0.040 | 130 | 0.738 |
| 4.0 | 0.001 | 1.001 | 0.001 | 0.002 | 0.026 | 0.011 | 0.001 | 0.003 | 0.029 | 175 | 1.07 |
| 4.2 | 0.002 | 1.350 | 0.002 | 0.005 | 0.026 | 0.021 | 0.002 | 0.004 | 0.037 | 216 | 1.37 |
| 4.4 | 0.003 | 1.315 | 0.002 | 0.007 | 0.036 | 0.024 | 0.002 | 0.005 | 0.050 | 225 | 1.46 |
| 4.6 | 0.003 | 1.017 | 0.002 | 0.007 | 0.039 | 0.020 | 0.002 | 0.004 | 0.053 | 206 | 1.35 |
| 4.8 | 0.003 | 0.809 | 0.001 | 0.008 | 0.035 | 0.018 | 0.001 | 0.004 | 0.051 | 178 | 1.19 |
| 5.0 | 0.003 | 0.680 | 0.001 | 0.008 | 0.031 | 0.016 | 0.001 | 0.004 | 0.055 | 156 | 1.05 |
| 5.2 | 0.003 | 0.562 | 0.001 | 0.007 | 0.029 | 0.014 | 0.001 | 0.004 | 0.062 | 140 | 0.942 |
| 5.4 | 0.003 | 0.464 | 0.001 | 0.007 | 0.032 | 0.011 | 0.001 | 0.003 | 0.070 | 126 | 0.842 |
| 5.6 | 0.002 | 0.398 | 0.001 | 0.005 | 0.039 | 0.008 | 0.001 | 0.003 | 0.061 | 113 | 0.761 |
| 5.8 | 0.002 | 0.368 | 0.001 | 0.007 | 0.041 | 0.006 | 0.001 | 0.003 | 0.042 | 105 | 0.743 |
| 6.0 | 0.002 | 0.367 | 0.001 | 0.015 | 0.038 | 0.005 | 0.001 | 0.004 | 0.025 | 111 | 0.875 |
| 6.2 | 0.002 | 0.473 | 0.001 | 0.036 | 0.037 | 0.007 | 0.001 | 0.008 | 0.022 | 139 | 1.21 |
| 6.4 | 0.002 | 0.688 | 0.002 | 0.062 | 0.055 | 0.009 | 0.002 | 0.016 | 0.033 | 179 | 1.64 |
| 6.6 | 0.003 | 0.758 | 0.003 | 0.067 | 0.095 | 0.010 | 0.004 | 0.017 | 0.045 | 206 | 1.9 |
| 6.8 | 0.003 | 0.642 | 0.004 | 0.050 | 0.148 | 0.008 | 0.006 | 0.012 | 0.048 | 208 | 1.9 |
| 7.0 | 0.003 | 0.506 | 0.004 | 0.034 | 0.170 | 0.005 | 0.006 | 0.008 | 0.048 | 201 | 1.84 |
| 7.2 | 0.003 | 0.523 | 0.009 | 0.022 | 0.205 | 0.003 | 0.006 | 0.008 | 0.049 | 201 | 1.98 |
| 7.4 | 0.004 | 0.614 | 0.028 | 0.011 | 0.228 | 0.002 | 0.004 | 0.011 | 0.042 | 200 | 2.33 |
| 7.6 | 0.003 | 0.457 | 0.042 | 0.004 | 0.136 | 0.001 | 0.006 | 0.009 | 0.028 | 188 | 2.66 |
| 7.8 | 0.003 | 0.433 | 0.043 | 0.004 | 0.122 | 0.001 | 0.014 | 0.008 | 0.033 | 176 | 2.79 |
| 8.0 | 0.002 | 0.434 | 0.033 | 0.003 | 0.148 | 0.001 | 0.018 | 0.006 | 0.048 | 155 | 2.5 |
| 8.2 | 0.001 | 0.253 | 0.015 | 0.002 | 0.100 | 0.000 | 0.015 | 0.002 | 0.028 | 113 | 1.79 |
| 8.4 | 0.000 | 0.125 | 0.005 | 0.001 | 0.057 | 0.000 | 0.011 | 0.001 | 0.007 | 63.6 | 1.02 |
| 8.6 | 0.000 | 0.040 | 0.001 | 0.000 | 0.020 | 0.000 | 0.004 | 0.000 | 0.001 | 27.6 | 0.456 |
| 8.8 | 0.000 | 0.004 | 0.000 | 0.000 | 0.002 | 0.000 | 0.000 | 0.000 | 0.000 | 8.62 | 0.145 |
| 24.4 | 0.012 | 0.000 | 0.000 | 0.000 | 0.000 | 0.000 | 0.000 | 0.000 | 0.000 | 255 | 5.39 |
| 24.6 | 0.265 | 0.000 | 0.000 | 0.008 | 0.004 | 0.004 | 0.000 | 0.001 | 0.001 | 900 | 19 |
| 24.8 | 1.380 | 0.003 | 0.001 | 0.038 | 0.031 | 0.018 | 0.001 | 0.006 | 0.007 | 1870 | 39.6 |
| 25.0 | 2.140 | 0.004 | 0.002 | 0.050 | 0.060 | 0.023 | 0.003 | 0.009 | 0.009 | 2360 | 49.9 |
| 25.2 | 1.192 | 0.002 | 0.005 | 0.024 | 0.035 | 0.011 | 0.005 | 0.004 | 0.004 | 1910 | 40.6 |
| 25.4 | 0.520 | 0.002 | 0.019 | 0.005 | 0.007 | 0.002 | 0.003 | 0.002 | 0.001 | 1170 | 25 |
| 25.6 | 0.421 | 0.002 | 0.025 | 0.001 | 0.001 | 0.000 | 0.002 | 0.001 | 0.001 | 670 | 14.6 |
| 25.8 | 0.196 | 0.001 | 0.012 | 0.000 | 0.000 | 0.000 | 0.001 | 0.001 | 0.000 | 359 | 7.91 |
| 26.0 | 0.037 | 0.000 | 0.002 | 0.000 | 0.000 | 0.000 | 0.000 | 0.000 | 0.000 | 145 | 3.2 |
| 26.2 | 0.002 | 0.000 | 0.000 | 0.000 | 0.000 | 0.000 | 0.000 | 0.000 | 0.000 | 38.4 | 0.851 |

The peaks at 1.5 keV are below. A peak's place in LAK is the energy that has the same share of the electrons above it.

| Phase | Binding energy (eV) | In LAK (eV) | Height (b/eV per atom) | Made of |
| --- | --- | --- | --- | --- |
| MnCoF6 | 0.5 ± 0.1 | 0.4 | 177 | Co d 95% |
| MnCoF6 | 1.9 ± 0.2 | 2.1 | 221 | Co d 87% |
| MnCoF6 | 3.1 ± 0.3 | 3.4 | 141 | Mn d 42%, Co d 37%, F p 18% |
| MnCoF6 | 4.4 ± 0.1 | 4.5 | 225 | F p 79%, Co d 11% |
| MnCoF6 | 6.7 ± 0.1 | 6.8 | 209 | F p 47%, Mn d 16%, Mn p 16%, Co d 11% |
| MnCoF6 | 25.0 ± 0.8 | 25.8 | 2360 | F s 98% |

### MnF4, a competing phase

In r²SCAN+U, on a 5×3×3 mesh, the highest filled level is at -1.1133 eV. The settings and the last cycles are below, and then, as a sample of VASP's projections, those of the highest filled band of spin up at the first k-point. The atoms are 32 F, 8 Mn, in that order.

```
ENCUT = 500
ISMEAR = 0
SIGMA = 0.03
ISPIN = 2
LDAU = True
LDAUL = -1 2
LDAUU = 0.0 2.7
METAGGA = R2SCAN
LORBIT = 1
RWIGS = 0.85 1.39

       N       E                     dE             d eps       ncg     rms          rms(c)
DAV:  18    -0.320271401353E+03   -0.89825E-04   -0.61520E-04 22509   0.149E-01    0.360E-02
DAV:  19    -0.320271398267E+03    0.30864E-05   -0.15252E-05 12879   0.772E-02
   1 F= -.32027140E+03 E0= -.32027140E+03  d E =-.265276E-71  mag=    23.9997

band   184 # energy   -1.15375453 # occ.  1.00000000
ion      s     py     pz     px    dxy    dyz    dz2    dxz  x2-y2  fy3x2   fxyz   fyz2    fz3   fxz2   fzx2    fx3    tot
    1  0.000  0.000  0.000  0.000  0.000  0.000  0.000  0.000  0.000  0.000  0.000  0.000  0.000  0.000  0.000  0.000  0.001
    2  0.000  0.000  0.000  0.000  0.000  0.000  0.000  0.000  0.000  0.000  0.000  0.000  0.000  0.000  0.000  0.000  0.001
    3  0.000  0.000  0.000  0.000  0.000  0.000  0.000  0.000  0.000  0.000  0.000  0.000  0.000  0.000  0.000  0.000  0.001
    4  0.000  0.000  0.000  0.000  0.000  0.000  0.000  0.000  0.000  0.000  0.000  0.000  0.000  0.000  0.000  0.000  0.001
    5  0.000  0.000  0.000  0.000  0.000  0.000  0.000  0.000  0.000  0.000  0.000  0.000  0.000  0.000  0.000  0.000  0.001
    6  0.000  0.000  0.000  0.000  0.000  0.000  0.000  0.000  0.000  0.000  0.000  0.000  0.000  0.000  0.000  0.000  0.001
    7  0.000  0.000  0.000  0.000  0.000  0.000  0.000  0.000  0.000  0.000  0.000  0.000  0.000  0.000  0.000  0.000  0.001
    8  0.000  0.000  0.000  0.000  0.000  0.000  0.000  0.000  0.000  0.000  0.000  0.000  0.000  0.000  0.000  0.000  0.001
    9  0.000  0.000  0.002  0.002  0.000  0.000  0.000  0.000  0.000  0.000  0.000  0.000  0.000  0.000  0.000  0.000  0.003
   10  0.000  0.002  0.002  0.000  0.000  0.000  0.000  0.000  0.000  0.000  0.000  0.000  0.000  0.000  0.000  0.000  0.003
   11  0.000  0.002  0.002  0.000  0.000  0.000  0.000  0.000  0.000  0.000  0.000  0.000  0.000  0.000  0.000  0.000  0.003
   12  0.000  0.000  0.002  0.002  0.000  0.000  0.000  0.000  0.000  0.000  0.000  0.000  0.000  0.000  0.000  0.000  0.003
   13  0.000  0.000  0.002  0.002  0.000  0.000  0.000  0.000  0.000  0.000  0.000  0.000  0.000  0.000  0.000  0.000  0.003
   14  0.000  0.002  0.002  0.000  0.000  0.000  0.000  0.000  0.000  0.000  0.000  0.000  0.000  0.000  0.000  0.000  0.003
   15  0.000  0.002  0.002  0.000  0.000  0.000  0.000  0.000  0.000  0.000  0.000  0.000  0.000  0.000  0.000  0.000  0.003
   16  0.000  0.000  0.002  0.002  0.000  0.000  0.000  0.000  0.000  0.000  0.000  0.000  0.000  0.000  0.000  0.000  0.003
   17  0.000  0.002  0.017  0.004  0.000  0.000  0.000  0.000  0.000  0.000  0.000  0.000  0.000  0.000  0.000  0.000  0.023
   18  0.000  0.004  0.017  0.002  0.000  0.000  0.000  0.000  0.000  0.000  0.000  0.000  0.000  0.000  0.000  0.000  0.023
   19  0.000  0.004  0.017  0.002  0.000  0.000  0.000  0.000  0.000  0.000  0.000  0.000  0.000  0.000  0.000  0.000  0.023
   20  0.000  0.002  0.017  0.004  0.000  0.000  0.000  0.000  0.000  0.000  0.000  0.000  0.000  0.000  0.000  0.000  0.023
   21  0.000  0.002  0.017  0.004  0.000  0.000  0.000  0.000  0.000  0.000  0.000  0.000  0.000  0.000  0.000  0.000  0.023
   22  0.000  0.004  0.017  0.002  0.000  0.000  0.000  0.000  0.000  0.000  0.000  0.000  0.000  0.000  0.000  0.000  0.023
   23  0.000  0.004  0.017  0.002  0.000  0.000  0.000  0.000  0.000  0.000  0.000  0.000  0.000  0.000  0.000  0.000  0.023
   24  0.000  0.002  0.017  0.004  0.000  0.000  0.000  0.000  0.000  0.000  0.000  0.000  0.000  0.000  0.000  0.000  0.023
   25  0.000  0.021  0.031  0.001  0.000  0.000  0.000  0.000  0.000  0.000  0.000  0.000  0.000  0.000  0.000  0.000  0.053
   26  0.000  0.001  0.031  0.021  0.000  0.000  0.000  0.000  0.000  0.000  0.000  0.000  0.000  0.000  0.000  0.000  0.053
   27  0.000  0.001  0.031  0.021  0.000  0.000  0.000  0.000  0.000  0.000  0.000  0.000  0.000  0.000  0.000  0.000  0.053
   28  0.000  0.021  0.031  0.001  0.000  0.000  0.000  0.000  0.000  0.000  0.000  0.000  0.000  0.000  0.000  0.000  0.053
   29  0.000  0.021  0.031  0.001  0.000  0.000  0.000  0.000  0.000  0.000  0.000  0.000  0.000  0.000  0.000  0.000  0.053
   30  0.000  0.001  0.031  0.021  0.000  0.000  0.000  0.000  0.000  0.000  0.000  0.000  0.000  0.000  0.000  0.000  0.053
   31  0.000  0.001  0.031  0.021  0.000  0.000  0.000  0.000  0.000  0.000  0.000  0.000  0.000  0.000  0.000  0.000  0.053
   32  0.000  0.021  0.031  0.001  0.000  0.000  0.000  0.000  0.000  0.000  0.000  0.000  0.000  0.000  0.000  0.000  0.053
   33  0.000  0.000  0.000  0.000  0.000  0.001  0.021  0.001  0.004  0.000  0.000  0.000  0.001  0.000  0.001  0.000  0.029
   34  0.000  0.000  0.000  0.000  0.000  0.001  0.021  0.001  0.004  0.000  0.000  0.000  0.001  0.000  0.001  0.000  0.029
   35  0.000  0.000  0.000  0.000  0.000  0.001  0.021  0.001  0.004  0.000  0.000  0.000  0.001  0.000  0.001  0.000  0.029
   36  0.000  0.000  0.000  0.000  0.000  0.001  0.021  0.001  0.004  0.000  0.000  0.000  0.001  0.000  0.001  0.000  0.029
   37  0.000  0.000  0.000  0.000  0.000  0.001  0.021  0.001  0.004  0.000  0.000  0.000  0.001  0.000  0.001  0.000  0.029
   38  0.000  0.000  0.000  0.000  0.000  0.001  0.021  0.001  0.004  0.000  0.000  0.000  0.001  0.000  0.001  0.000  0.029
   39  0.000  0.000  0.000  0.000  0.000  0.001  0.021  0.001  0.004  0.000  0.000  0.000  0.001  0.000  0.001  0.000  0.029
   40  0.000  0.000  0.000  0.000  0.000  0.001  0.021  0.001  0.004  0.000  0.000  0.000  0.001  0.000  0.001  0.000  0.029
tot    0.001  0.124  0.396  0.124  0.001  0.006  0.172  0.006  0.034  0.001  0.000  0.001  0.006  0.001  0.004  0.001  0.879
```

In LAK+U, on a 5×3×3 mesh, the highest filled level is at -1.1428 eV. The settings and the last cycles are below, and then, as a sample of VASP's projections, those of the highest filled band of spin up at the first k-point. The atoms are 32 F, 8 Mn, in that order.

```
ENCUT = 500
ISMEAR = 0
SIGMA = 0.03
ISPIN = 2
LDAU = True
LDAUL = -1 2
LDAUU = 0.0 2.7
METAGGA = LAK
LORBIT = 1
RWIGS = 0.85 1.39

       N       E                     dE             d eps       ncg     rms          rms(c)
DAV:  20    -0.143080573825E+03    0.63528E-04   -0.36025E-05 13014   0.878E-02    0.956E-03
DAV:  21    -0.143080549173E+03    0.24652E-04   -0.35136E-05 12852   0.101E-01
   1 F= -.14308055E+03 E0= -.14308055E+03  d E =-.373732E-13  mag=    24.0001

band   184 # energy   -1.18337931 # occ.  1.00000000
ion      s     py     pz     px    dxy    dyz    dz2    dxz  x2-y2  fy3x2   fxyz   fyz2    fz3   fxz2   fzx2    fx3    tot
    1  0.000  0.000  0.000  0.000  0.000  0.000  0.000  0.000  0.000  0.000  0.000  0.000  0.000  0.000  0.000  0.000  0.001
    2  0.000  0.000  0.000  0.000  0.000  0.000  0.000  0.000  0.000  0.000  0.000  0.000  0.000  0.000  0.000  0.000  0.001
    3  0.000  0.000  0.000  0.000  0.000  0.000  0.000  0.000  0.000  0.000  0.000  0.000  0.000  0.000  0.000  0.000  0.001
    4  0.000  0.000  0.000  0.000  0.000  0.000  0.000  0.000  0.000  0.000  0.000  0.000  0.000  0.000  0.000  0.000  0.001
    5  0.000  0.000  0.000  0.000  0.000  0.000  0.000  0.000  0.000  0.000  0.000  0.000  0.000  0.000  0.000  0.000  0.001
    6  0.000  0.000  0.000  0.000  0.000  0.000  0.000  0.000  0.000  0.000  0.000  0.000  0.000  0.000  0.000  0.000  0.001
    7  0.000  0.000  0.000  0.000  0.000  0.000  0.000  0.000  0.000  0.000  0.000  0.000  0.000  0.000  0.000  0.000  0.001
    8  0.000  0.000  0.000  0.000  0.000  0.000  0.000  0.000  0.000  0.000  0.000  0.000  0.000  0.000  0.000  0.000  0.001
    9  0.000  0.000  0.002  0.001  0.000  0.000  0.000  0.000  0.000  0.000  0.000  0.000  0.000  0.000  0.000  0.000  0.004
   10  0.000  0.002  0.002  0.000  0.000  0.000  0.000  0.000  0.000  0.000  0.000  0.000  0.000  0.000  0.000  0.000  0.004
   11  0.000  0.002  0.002  0.000  0.000  0.000  0.000  0.000  0.000  0.000  0.000  0.000  0.000  0.000  0.000  0.000  0.004
   12  0.000  0.000  0.002  0.002  0.000  0.000  0.000  0.000  0.000  0.000  0.000  0.000  0.000  0.000  0.000  0.000  0.004
   13  0.000  0.000  0.002  0.001  0.000  0.000  0.000  0.000  0.000  0.000  0.000  0.000  0.000  0.000  0.000  0.000  0.004
   14  0.000  0.002  0.002  0.000  0.000  0.000  0.000  0.000  0.000  0.000  0.000  0.000  0.000  0.000  0.000  0.000  0.004
   15  0.000  0.002  0.002  0.000  0.000  0.000  0.000  0.000  0.000  0.000  0.000  0.000  0.000  0.000  0.000  0.000  0.004
   16  0.000  0.000  0.002  0.002  0.000  0.000  0.000  0.000  0.000  0.000  0.000  0.000  0.000  0.000  0.000  0.000  0.004
   17  0.000  0.002  0.016  0.005  0.000  0.000  0.000  0.000  0.000  0.000  0.000  0.000  0.000  0.000  0.000  0.000  0.023
   18  0.000  0.005  0.016  0.002  0.000  0.000  0.000  0.000  0.000  0.000  0.000  0.000  0.000  0.000  0.000  0.000  0.023
   19  0.000  0.005  0.016  0.002  0.000  0.000  0.000  0.000  0.000  0.000  0.000  0.000  0.000  0.000  0.000  0.000  0.023
   20  0.000  0.002  0.016  0.005  0.000  0.000  0.000  0.000  0.000  0.000  0.000  0.000  0.000  0.000  0.000  0.000  0.023
   21  0.000  0.002  0.016  0.005  0.000  0.000  0.000  0.000  0.000  0.000  0.000  0.000  0.000  0.000  0.000  0.000  0.023
   22  0.000  0.005  0.016  0.002  0.000  0.000  0.000  0.000  0.000  0.000  0.000  0.000  0.000  0.000  0.000  0.000  0.023
   23  0.000  0.005  0.016  0.002  0.000  0.000  0.000  0.000  0.000  0.000  0.000  0.000  0.000  0.000  0.000  0.000  0.023
   24  0.000  0.002  0.016  0.005  0.000  0.000  0.000  0.000  0.000  0.000  0.000  0.000  0.000  0.000  0.000  0.000  0.023
   25  0.000  0.023  0.034  0.001  0.000  0.000  0.000  0.000  0.000  0.000  0.000  0.000  0.000  0.000  0.000  0.000  0.057
   26  0.000  0.001  0.033  0.022  0.000  0.000  0.000  0.000  0.000  0.000  0.000  0.000  0.000  0.000  0.000  0.000  0.057
   27  0.000  0.001  0.034  0.023  0.000  0.000  0.000  0.000  0.000  0.000  0.000  0.000  0.000  0.000  0.000  0.000  0.057
   28  0.000  0.022  0.034  0.001  0.000  0.000  0.000  0.000  0.000  0.000  0.000  0.000  0.000  0.000  0.000  0.000  0.057
   29  0.000  0.023  0.034  0.001  0.000  0.000  0.000  0.000  0.000  0.000  0.000  0.000  0.000  0.000  0.000  0.000  0.057
   30  0.000  0.001  0.033  0.022  0.000  0.000  0.000  0.000  0.000  0.000  0.000  0.000  0.000  0.000  0.000  0.000  0.057
   31  0.000  0.001  0.034  0.023  0.000  0.000  0.000  0.000  0.000  0.000  0.000  0.000  0.000  0.000  0.000  0.000  0.057
   32  0.000  0.022  0.034  0.001  0.000  0.000  0.000  0.000  0.000  0.000  0.000  0.000  0.000  0.000  0.000  0.000  0.057
   33  0.000  0.000  0.000  0.000  0.000  0.001  0.018  0.001  0.003  0.000  0.000  0.000  0.001  0.000  0.001  0.000  0.025
   34  0.000  0.000  0.000  0.000  0.000  0.001  0.018  0.001  0.003  0.000  0.000  0.000  0.001  0.000  0.001  0.000  0.025
   35  0.000  0.000  0.000  0.000  0.000  0.001  0.018  0.001  0.003  0.000  0.000  0.000  0.001  0.000  0.001  0.000  0.025
   36  0.000  0.000  0.000  0.000  0.000  0.001  0.018  0.001  0.003  0.000  0.000  0.000  0.001  0.000  0.001  0.000  0.025
   37  0.000  0.000  0.000  0.000  0.000  0.001  0.018  0.001  0.003  0.000  0.000  0.000  0.001  0.000  0.001  0.000  0.025
   38  0.000  0.000  0.000  0.000  0.000  0.001  0.018  0.001  0.003  0.000  0.000  0.000  0.001  0.000  0.001  0.000  0.025
   39  0.000  0.000  0.000  0.000  0.000  0.001  0.018  0.001  0.003  0.000  0.000  0.000  0.001  0.000  0.001  0.000  0.025
   40  0.000  0.000  0.000  0.000  0.000  0.001  0.018  0.001  0.003  0.000  0.000  0.000  0.001  0.000  0.001  0.000  0.025
tot    0.001  0.130  0.411  0.130  0.001  0.006  0.144  0.006  0.028  0.001  0.000  0.001  0.007  0.001  0.005  0.001  0.874
```

The filled states of r²SCAN+U, per eV and atom, summed from VASP's projections with a Gaussian of standard deviation 0.15 eV, and the two spectra in barns per eV and atom, are below. Rows with next to no filled states are left out.

| Binding energy (eV) | F s | F p | Mn s | Mn p | Mn d | Mn f | At 1.5 keV | At 6 keV |
| --- | --- | --- | --- | --- | --- | --- | --- | --- |
| -0.4 | 0.000 | 0.002 | 0.000 | 0.000 | 0.001 | 0.000 | 5.57 | 0.0277 |
| -0.2 | 0.000 | 0.035 | 0.000 | 0.000 | 0.012 | 0.001 | 21.7 | 0.109 |
| 0.0 | 0.000 | 0.188 | 0.000 | 0.000 | 0.060 | 0.004 | 57 | 0.289 |
| 0.2 | 0.000 | 0.476 | 0.000 | 0.001 | 0.119 | 0.010 | 108 | 0.555 |
| 0.4 | 0.001 | 0.893 | 0.001 | 0.002 | 0.162 | 0.019 | 152 | 0.797 |
| 0.6 | 0.001 | 0.910 | 0.001 | 0.002 | 0.144 | 0.019 | 170 | 0.898 |
| 0.8 | 0.001 | 0.863 | 0.000 | 0.002 | 0.111 | 0.017 | 165 | 0.89 |
| 1.0 | 0.001 | 0.897 | 0.000 | 0.004 | 0.098 | 0.019 | 152 | 0.842 |
| 1.2 | 0.001 | 0.675 | 0.001 | 0.005 | 0.060 | 0.015 | 138 | 0.798 |
| 1.4 | 0.001 | 0.623 | 0.001 | 0.007 | 0.064 | 0.016 | 141 | 0.861 |
| 1.6 | 0.002 | 0.919 | 0.002 | 0.012 | 0.108 | 0.026 | 163 | 1.03 |
| 1.8 | 0.002 | 1.004 | 0.003 | 0.015 | 0.109 | 0.031 | 171 | 1.12 |
| 2.0 | 0.002 | 0.778 | 0.003 | 0.014 | 0.081 | 0.026 | 153 | 1.06 |
| 2.2 | 0.003 | 0.531 | 0.004 | 0.014 | 0.062 | 0.017 | 131 | 1.03 |
| 2.4 | 0.004 | 0.503 | 0.006 | 0.022 | 0.065 | 0.014 | 132 | 1.21 |
| 2.6 | 0.006 | 0.581 | 0.011 | 0.034 | 0.078 | 0.015 | 160 | 1.67 |
| 2.8 | 0.010 | 0.734 | 0.020 | 0.060 | 0.102 | 0.017 | 202 | 2.3 |
| 3.0 | 0.014 | 0.900 | 0.027 | 0.085 | 0.137 | 0.018 | 231 | 2.71 |
| 3.2 | 0.013 | 0.776 | 0.023 | 0.071 | 0.146 | 0.013 | 220 | 2.55 |
| 3.4 | 0.010 | 0.553 | 0.015 | 0.043 | 0.142 | 0.008 | 175 | 1.96 |
| 3.6 | 0.006 | 0.379 | 0.010 | 0.019 | 0.097 | 0.004 | 125 | 1.33 |
| 3.8 | 0.004 | 0.297 | 0.008 | 0.008 | 0.060 | 0.002 | 92.8 | 0.92 |
| 4.0 | 0.002 | 0.247 | 0.006 | 0.005 | 0.076 | 0.002 | 88.8 | 0.79 |
| 4.2 | 0.002 | 0.227 | 0.007 | 0.008 | 0.185 | 0.002 | 116 | 0.957 |
| 4.4 | 0.003 | 0.357 | 0.012 | 0.022 | 0.314 | 0.005 | 159 | 1.33 |
| 4.6 | 0.004 | 0.477 | 0.017 | 0.034 | 0.367 | 0.008 | 189 | 1.61 |
| 4.8 | 0.004 | 0.431 | 0.016 | 0.031 | 0.343 | 0.007 | 184 | 1.58 |
| 5.0 | 0.002 | 0.307 | 0.012 | 0.016 | 0.275 | 0.003 | 162 | 1.39 |
| 5.2 | 0.001 | 0.287 | 0.014 | 0.012 | 0.256 | 0.002 | 151 | 1.37 |
| 5.4 | 0.002 | 0.337 | 0.023 | 0.014 | 0.299 | 0.002 | 155 | 1.55 |
| 5.6 | 0.002 | 0.348 | 0.029 | 0.012 | 0.293 | 0.002 | 153 | 1.67 |
| 5.8 | 0.001 | 0.303 | 0.029 | 0.010 | 0.234 | 0.001 | 127 | 1.53 |
| 6.0 | 0.001 | 0.180 | 0.023 | 0.007 | 0.117 | 0.001 | 82.4 | 1.09 |
| 6.2 | 0.000 | 0.045 | 0.008 | 0.002 | 0.023 | 0.000 | 37.7 | 0.556 |
| 6.4 | 0.000 | 0.003 | 0.001 | 0.000 | 0.001 | 0.000 | 11.3 | 0.183 |
| 21.0 | 0.010 | 0.000 | 0.000 | 0.000 | 0.001 | 0.000 | 182 | 3.83 |
| 21.2 | 0.200 | 0.002 | 0.002 | 0.009 | 0.012 | 0.004 | 612 | 12.9 |
| 21.4 | 0.920 | 0.007 | 0.010 | 0.042 | 0.051 | 0.019 | 1220 | 25.8 |
| 21.6 | 1.309 | 0.010 | 0.021 | 0.059 | 0.064 | 0.028 | 1470 | 31.2 |
| 21.8 | 0.700 | 0.005 | 0.016 | 0.031 | 0.029 | 0.016 | 1090 | 23.1 |
| 22.0 | 0.139 | 0.001 | 0.004 | 0.006 | 0.005 | 0.003 | 527 | 11.2 |
| 22.2 | 0.020 | 0.000 | 0.000 | 0.001 | 0.001 | 0.000 | 329 | 6.97 |
| 22.4 | 0.237 | 0.001 | 0.000 | 0.007 | 0.008 | 0.004 | 616 | 13 |
| 22.6 | 0.931 | 0.002 | 0.002 | 0.029 | 0.033 | 0.014 | 1060 | 22.5 |
| 22.8 | 0.907 | 0.002 | 0.010 | 0.025 | 0.029 | 0.012 | 1190 | 25.4 |
| 23.0 | 0.571 | 0.002 | 0.020 | 0.011 | 0.013 | 0.005 | 960 | 20.6 |
| 23.2 | 0.405 | 0.001 | 0.022 | 0.006 | 0.006 | 0.002 | 636 | 13.8 |
| 23.4 | 0.181 | 0.001 | 0.012 | 0.002 | 0.002 | 0.001 | 343 | 7.5 |
| 23.6 | 0.030 | 0.000 | 0.002 | 0.000 | 0.000 | 0.000 | 133 | 2.93 |
| 23.8 | 0.001 | 0.000 | 0.000 | 0.000 | 0.000 | 0.000 | 33.5 | 0.74 |

The peaks at 1.5 keV are below. A peak's place in LAK is the energy that has the same share of the electrons above it.

| Phase | Binding energy (eV) | In LAK (eV) | Height (b/eV per atom) | Made of |
| --- | --- | --- | --- | --- |
| MnF4 | 0.6 ± <0.1 | 0.6 | 170 | F p 76%, Mn d 23% |
| MnF4 | 1.8 ± <0.1 | 1.8 | 171 | F p 76%, Mn d 16% |
| MnF4 | 3.0 ± 0.1 | 2.9 | 231 | F p 50%, Mn p 18%, Mn d 16% |
| MnF4 | 4.7 ± <0.1 | 4.7 | 190 | Mn d 50%, F p 32% |
| MnF4 | 21.6 ± 0.5 | 22.1 | 1470 | F s 97% |
| MnF4 | 22.8 ± 0.6 | 23.4 | 1190 | F s 98% |

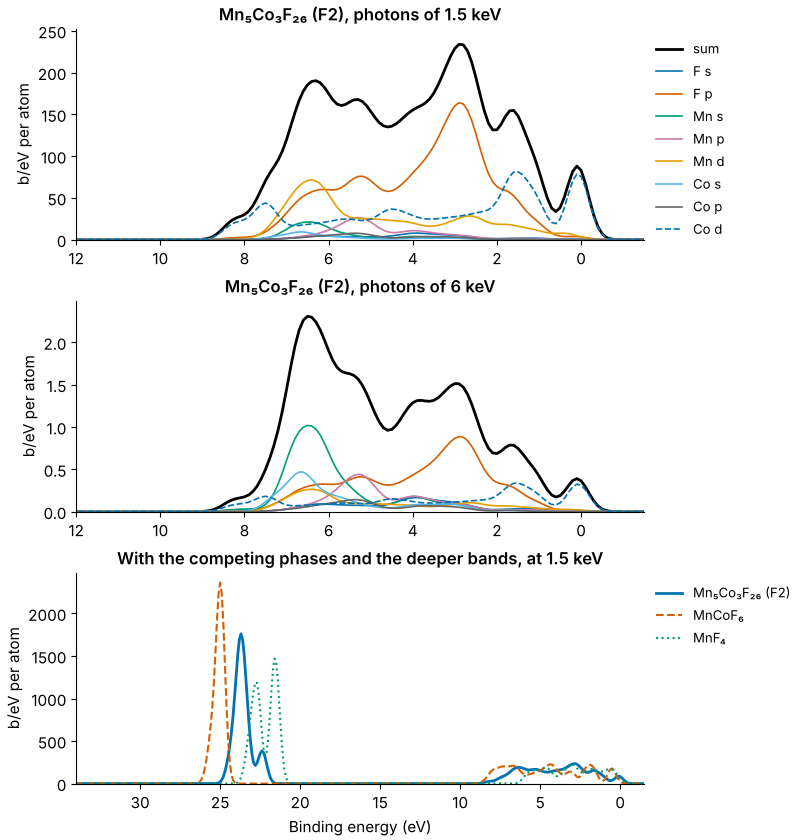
The valence photoemission of Mn5Co3F26 (F2) in r²SCAN+U (with no U in MnCoF6) without spin–orbit coupling, by orbital at two photon energies, and beside its competing phases. Each crystal's energies are counted from its own valence top, or Fermi level if it has no gap, and lines are drawn 0.6 eV wide. The first two panels are scaled to the upper band, so a deeper peak may run off them.

### Wall times

Each is the whole time from the start to the converged result. Like runs can differ several times over from one machine to another.

```
VASP, r²SCAN+U, valence states, Mn5Co3F26 (F2-14), 34 atoms, 500 eV, 6×5×2 k-points: 29.9 min on 60 virtual CPU cores (Intel(R) Xeon(R) Processor)
VASP, LAK+U, valence states, Mn5Co3F26 (F2-14), 34 atoms, 500 eV, 6×5×2 k-points: 179.9 min on 60 virtual CPU cores (Intel(R) Xeon(R) Processor)
VASP, r²SCAN, valence states, MnCoF6, 8 atoms, 500 eV, 9×9×9 k-points: 4.5 min on 16 virtual CPU cores (AMD EPYC)
VASP, LAK, valence states, MnCoF6, 8 atoms, 500 eV, 9×9×9 k-points: 4.7 min on 16 virtual CPU cores (Intel(R) Xeon(R) Processor)
VASP, r²SCAN+U, valence states, MnF4, 40 atoms, 500 eV, 5×3×3 k-points: 9.6 min on 60 virtual CPU cores (Intel(R) Xeon(R) Processor)
VASP, LAK+U, valence states, MnF4, 40 atoms, 500 eV, 5×3×3 k-points: 20.7 min on 60 virtual CPU cores (Intel(R) Xeon(R) Processor)
```

## Surface energies, cleavage and equilibrium shape of Mn₅Co₃F₂₆, polymorph F2

### Set-up

The slabs are cut from polymorph F2, in its state F2-14, as DFT relaxed it. All the spins start parallel. No other order or filling of the orbitals was tried in the slabs. U is 2.7 eV on Mn and 3.3 eV on Co, as calculated for this crystal. The crystal's cell and atoms were relaxed without U, and are kept. Miller indices refer to the conventional P1 cell with a = 4.953, b = 5.232 and c = 15.492 Å, α = 89.4°, β = 80.8° and γ = 90.0°.

A face's energy γ is what it costs to make a unit of its area, found from a slab with two faces: γ = (E_slab − N e_crystal)/2A, where the slab has N atoms and A is the area of one side. It sets which faces a crystal shows, where it cleaves, and how much small particles or thin films pay for their surface.

The many faces and cuts are ranked first in PET-OMat, an open machine-learned potential trained on PBE and PBE+U, with the D3 dispersion correction added. D3 alone treats Mn as Cu and Co as Cu. The faces tried are the lattice's densest planes and those whose planes of atoms lie furthest apart. Each is cut between every two planes of atoms, through a plane whose atoms can be shared between the two sides, and along the path that breaks the weakest bonds, which needn't be flat. Every slab has the crystal's own composition. The lowest cuts are relaxed with their middle held, first in their own symmetry and then after a random shake of 0.1 Å.

### The ranking in PET-OMat

| Face | Spacing of lattice planes (Å) | Widest empty space between planes of atoms (Å) | Faces of its kind, with their opposites |
| --- | --- | --- | --- |
| (001) | 15.29 | 1.36 | 2 |
| (010) | 5.23 | 0.71 | 2 |
| (011) | 4.97 | 0.39 | 2 |
| (0 1 −1) | 4.93 | 0.36 | 2 |
| (101) | 4.89 | 0.38 | 2 |
| (100) | 4.89 | 0.28 | 2 |
| (1 0 −1) | 4.46 | 0.41 | 2 |
| (102) | 4.46 | 0.55 | 2 |
| (012) | 4.34 | 0.52 | 2 |
| (0 1 −2) | 4.29 | 0.33 | 2 |
| (107) | 2.12 | 0.63 | 2 |
| (1 0 −6) | 2.12 | 0.61 | 2 |
| (221) | 1.80 | 0.59 | 2 |

(221) gave no usable slab, being too large or rejected as below.

For the cuts that were relaxed the program returned the following, with energies in J/m². Each relaxation has at most 90 steps, and a shake is kept only if it gains over 0.02 J/m² and 4%. A result is rejected if an atom moves over 3 Å, atoms come too close, the slab swells by 2.4 Å or its surface energy falls below −0.03 J/m², which may also drop a real reconstruction. Broken bonds are counted for one surface cell, whose area is given. A bond's cutoff is put in the widest gap among that pair's distances in the crystal, between 1.15 and 1.4 times the shortest, which gives 2.19 Å for Co–F and 2.18 Å for Mn–F.

| Face | Atoms | Area (Å²) | Like sides | Broken bonds | Largest move (Å) | As cut | Relaxed | Shaken |
| --- | --- | --- | --- | --- | --- | --- | --- | --- |
| (001) | 34 | 25.9 | no | none | 0.12 | 0.099 | 0.092 | 0.092 |
| (001) | 68 | 51.8 | no | 1 Co–F | 0.67 | 0.471 | 0.397 | 0.397 |
| (001) | 68 | 51.8 | no | 1 Co–F | 0.74 | 0.473 | 0.398 | 0.397 |
| (001) | 68 | 51.8 | no | 1 Co–F | 0.67 | 0.470 | 0.411 | 0.411 |
| (100) | 68 | 81.0 | no | 2 Mn–F, 6 Co–F | 1.95 | 0.921 | 0.576 | 0.576 |
| (010) | 136 | 151.5 | no | 8 Mn–F, 8 Co–F | 0.93 | 1.076 | 0.589 | 0.589 |
| (010) | 68 | 75.8 | no | 4 Mn–F, 4 Co–F | 0.93 | 1.076 | 0.589 | 0.589 |
| (102) | 102 | 88.9 | no | 8 Mn–F, 2 Co–F | 2.22 | 1.332 | 0.598 | 0.598 |
| (010) | 68 | 75.8 | no | 2 Mn–F, 6 Co–F | 1.86 | 0.998 | 0.598 | 0.598 |
| (0 1 −2) | 102 | 92.3 | no | 5 Mn–F, 6 Co–F | 2.29 | 1.262 | 0.605 | 0.604 |
| (010) | 68 | 75.8 | no | 2 Mn–F, 6 Co–F | 1.77 | 1.004 | 0.605 | 0.605 |
| (101) | 68 | 81.0 | no | 2 Mn–F, 6 Co–F | 1.60 | 0.939 | 0.608 | 0.608 |
| (1 0 −1) | 102 | 88.9 | no | 6 Co–F, 2 Mn–F | 1.33 | 0.954 | 0.624 (cut to 40 steps, as more were rejected) | rejected |
| (012) | 102 | 91.3 | no | 3 Mn–F, 8 Co–F | 2.05 | 1.412 | 0.630 | 0.630 |
| (107) | 170 | 186.5 | no | 12 Mn–F, 7 Co–F | 1.94 | 1.306 | 0.631 | 0.631 |
| (0 1 −2) | 102 | 92.3 | no | 4 Co–F, 7 Mn–F | 1.78 | 1.278 | 0.635 | 0.635 |
| (100) | 68 | 81.0 | no | 6 Co–F, 2 Mn–F | 2.04 | 1.011 | 0.635 | 0.635 |
| (100) | 68 | 81.0 | no | 4 Mn–F, 4 Co–F | 1.60 | 1.157 | 0.637 | 0.637 |
| (1 0 −6) | 170 | 186.5 | no | 9 Mn–F, 10 Co–F | 1.98 | 1.206 | 0.647 | 0.647 |
| (101) | 68 | 81.0 | no | 6 Mn–F, 2 Co–F | 2.92 | 1.288 | 0.647 | 0.647 |
| (0 1 −1) | 136 | 160.7 | no | 8 Mn–F, 10 Co–F | 2.17 | 1.238 | 0.648 | 0.648 |
| (0 1 −1) | 136 | 160.7 | no | 8 Mn–F, 10 Co–F | 2.07 | 1.248 | 0.651 | 0.649 |
| (102) | 102 | 88.9 | no | 4 Mn–F, 7 Co–F | 1.83 | 1.337 | 0.656 | 0.655 |
| (011) | 136 | 159.6 | no | 7 Mn–F, 11 Co–F | 2.73 | 1.319 | 0.659 | 0.650 |
| (1 0 −1) | 102 | 88.9 | no | 2 Mn–F, 6 Co–F | 1.04 | 0.875 | 0.670 | 0.670 |
| (011) | 136 | 159.6 | no | 7 Mn–F, 11 Co–F | 2.54 | 1.321 | 0.674 | 0.666 |
| (011) | 68 | 79.8 | no | 4 Mn–F, 5 Co–F | 2.52 | 1.334 | 0.698 | 0.697 |
| (0 1 −1) | 68 | 80.3 | no | 2 Mn–F, 6 Co–F | 1.74 | 1.000 | 0.712 | 0.712 |
| (101) | 68 | 81.0 | no | 4 Co–F, 4 Mn–F | 2.76 | 1.234 | 0.714 (cut to 40 steps, as more were rejected) | rejected |
| (101) | 68 | 81.0 | no | 2 Mn–F, 6 Co–F | 0.52 | 0.955 | 0.716 | 0.716 |
| (011) | 68 | 79.8 | no | 2 Mn–F, 6 Co–F | 1.47 | 1.010 | 0.725 | 0.724 |
| (012) | 102 | 91.3 | no | 6 Co–F, 5 Mn–F | 1.93 | 1.395 | 0.743 | 0.743 |
| (107) | 170 | 186.5 | no | 11 Mn–F, 8 Co–F | 1.85 | 1.309 | 0.766 | 0.766 |
| (1 0 −6) | 170 | 186.5 | no | 8 Mn–F, 11 Co–F | 1.18 | 1.210 | 0.785 | 0.784 |
| (100) | 136 | 162.1 | no | 10 Mn–F, 6 Co–F | 1.76 | 1.288 | 0.798 | 0.798 |
| (0 1 −1) | 68 | 80.3 | no | 2 Mn–F, 6 Co–F | 0.57 | 0.966 | 0.809 | 0.809 |

A face's best cut is its lowest, though a tie within 5% goes to one with like sides, and then to the one with fewest atoms. The whole ranking took 17 minutes on a machine with 16 CPU cores.

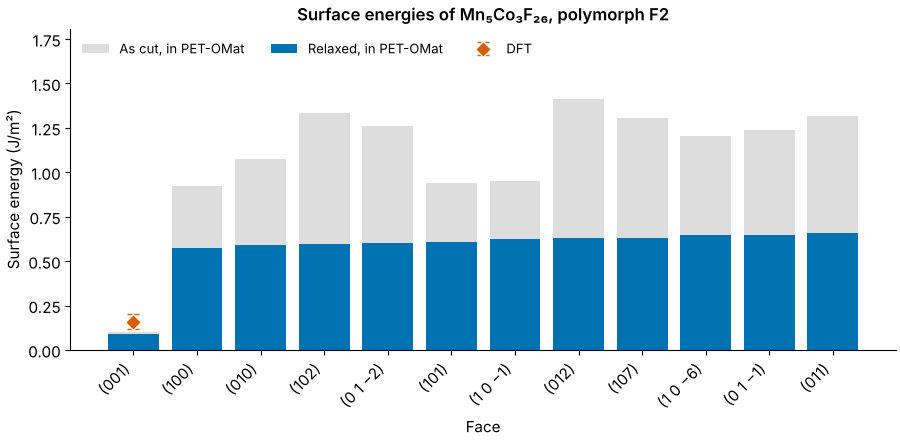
The energy of each face's best cut, before and after relaxing in PET-OMat, and in DFT for the faces that were run there, with their numerical errors where those are larger than the markers.

### The equilibrium shape

By Wulff's construction, the shape of least surface energy for its volume has each face at a distance from the centre in proportion to its γ. A face whose plane lies outside the others' doesn't appear. Where a slab's sides differ, both get their mean energy.

| Face | γ (J/m²) | Share of the area |
| --- | --- | --- |
| (001) | 0.092 | 76% |
| (100) | 0.576 | 12% |
| (010) | 0.589 | 12% |
| (102) | 0.598 | none |
| (0 1 −2) | 0.605 | none |
| (101) | 0.608 | none |
| (1 0 −1) | 0.624 | none |
| (012) | 0.630 | none |
| (107) | 0.631 | none |
| (1 0 −6) | 0.647 | none |
| (0 1 −1) | 0.648 | none |
| (011) | 0.659 | none |

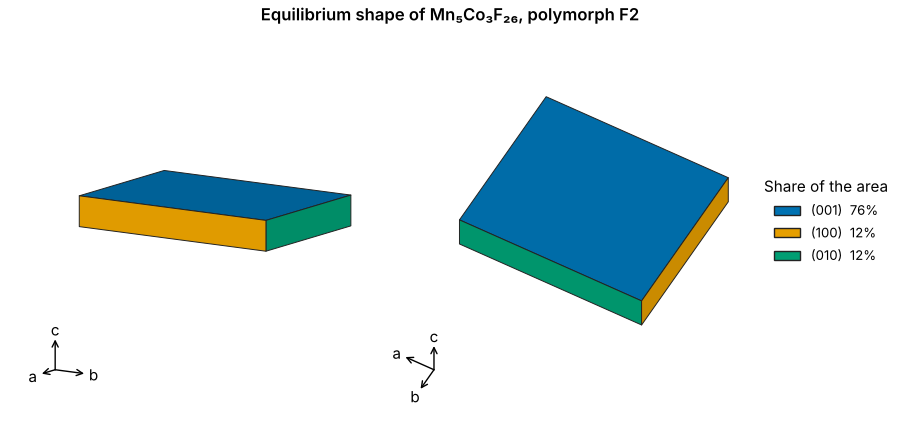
The equilibrium shape by Wulff's construction from PET-OMat's surface energies, seen from two directions. Faces that symmetry makes equal share a colour with their opposites, and the arrows are the cell's edges. It lacks (221), which gave no usable slab.

The mean over the area is Σ share × γ = 0.209 J/m², and the faces' spread about it is 100% of that. With the distances in units of γ, the shape has an area of 3.614 and a volume of 0.2518, so its shape factor A/V^(2/3) is 9.06, against (36π)^(1/3) = 4.84 for a sphere. The crystal has 11.66 Å³ an atom, so a particle whose volume is that of a cube of side L has a surface energy per atom of 13.05 meV/Å² × 9.06 × 11.66 Å³/L, which is 28 meV for 5 nm, 7 meV for 20 nm and 1 meV for 100 nm.

### Slabs in DFT

The face (001) is calculated in r²SCAN+rVV10+U, in VASP with a 600 eV cutoff. Each run starts from PET-OMat's slab. After each DFT point, the next geometry is the least of PET-OMat's energy with its slope corrected to DFT's forces, within 0.2 Å.

#### The (001) face

The slab has 34 atoms in 1 repeat of the crystal, and as cut is 14.1 Å thick between its outermost atoms, with 14.3 Å of vacuum. Its surface cell is 4.953 by 5.232 Å at 90.0°, with an area of 25.91 Å², and its k-mesh is 5×5×1. The cut breaks no bond of the crystal's first shells. Its two sides differ, so a dipole correction is applied, and the energy is the mean of the two. The 14 atoms nearest the middle are held.

The crystal itself is calculated first, in a cell with the same surface vectors and a 5×5×2 mesh, so that errors of the mesh cancel. VASP printed:

```
  FREE ENERGIE OF THE ION-ELECTRON SYSTEM (eV)
  ---------------------------------------------------
  free  energy   TOTEN  =      -271.08706487 eV

  energy  without entropy=     -271.08706487  energy(sigma->0) =     -271.08706487

 POSITION                                       TOTAL-FORCE (eV/Angst)
 -----------------------------------------------------------------------------------
     -1.25843      2.30960     11.02114         0.108885      0.184726      0.037616
      4.17061      4.37735      1.98169        -0.158679     -0.228812     -0.062628
      1.07649      1.68146     10.18365        -0.172528      0.097211     -0.062804
      1.80194      4.95101      2.88012         0.228783     -0.159699      0.023830
      1.21180     -0.07251      7.58472        -0.073829     -0.049419      0.032766
      2.06587      3.53604      0.75922        -0.066278      0.012141      0.239119
      0.80827      3.09582     12.30531         0.065258     -0.009268     -0.205267
      3.56281      4.59385      6.65904         0.032511     -0.067580     -0.002186
      0.84014      3.67197      5.35271         0.030475     -0.002020     -0.066495
     -1.42648      2.15935     13.80284        -0.167338     -0.099317     -0.049031
      1.83617      4.29043     14.59028         0.165219      0.090116      0.055002
     -0.33258      3.39445      8.83941        -0.046233      0.002942     -0.096046
      1.79125      2.43799      7.56398        -0.052889      0.077968      0.031685
      1.18326      1.54882     14.61405         0.091076     -0.173317      0.054281
      3.57049      1.85872      1.99160        -0.215186      0.172000     -0.059958
     -0.36974      0.66693      4.13117        -0.155776     -0.029705      0.443096
     -0.60542      4.78729     11.00796         0.170912     -0.105040      0.041814
      3.34111      0.77373      8.76812         0.083691      0.013041     -0.268899
      3.30312      3.26719      4.10736         0.066898     -0.015631      0.171601
      0.78179      0.91729      0.67811         0.027190      0.007443     -0.140907
      2.11585      0.48260     12.48746        -0.075399     -0.013030      0.195233
     -0.80180      1.89973      6.64544         0.070119      0.048799     -0.008051
      2.05176      1.03323      5.45064        -0.063211      0.023074     -0.150458
      1.74061      4.17241     10.16891        -0.099705     -0.178772     -0.061976
      1.19534      2.41493      2.88957         0.165696      0.230753      0.028453
     -0.77692      4.91253     13.78145        -0.094310      0.181640     -0.052882
      0.24112      3.23942     10.58316         0.022691     -0.007263      0.132927
      2.69516      3.39637      2.51104        -0.085556      0.016648     -0.184937
      2.66649      0.91222      7.04475         0.081383     -0.024217      0.112389
      0.17432      0.77505      2.52289         0.109385      0.006432     -0.188472
     -2.27781      0.61125     14.20339         0.028583      0.000341     -0.013870
      0.19988      3.23186     14.20174         0.001168     -0.004472     -0.036313
      2.71567      0.62658     10.59539        -0.019803      0.006635      0.073083
      0.24384      3.53752      6.94489        -0.003207     -0.004351      0.038284
 -----------------------------------------------------------------------------------
    total drift:                               -0.001496     -0.001132      0.010802
```

Its 34 atoms have −271.0871 eV, or −7.97315 eV each, and its largest force is 0.471 eV/Å. Those leftover forces are taken off the slab's, and the work that they do is added back to its energy, so that only the face moves the atoms.

The slab's point 1:

```
       N       E                     dE             d eps       ncg     rms          rms(c)
DAV:   1    -0.270587536888E+03   -0.27059E+03   -0.26165E-06  7552   0.127E-01    0.922E-02
DAV:   2    -0.270587806005E+03   -0.26912E-03   -0.51416E-05 10200   0.229E-01    0.638E-02
DAV:   3    -0.270587991023E+03   -0.18502E-03   -0.94717E-05 11032   0.252E-01    0.455E-02
DAV:   4    -0.270588115983E+03   -0.12496E-03   -0.40089E-05  9256   0.173E-01    0.422E-02
DAV:   5    -0.270588217760E+03   -0.10178E-03   -0.31218E-05  8664   0.121E-01    0.403E-02
DAV:   6    -0.270588397024E+03   -0.17926E-03   -0.82933E-05  9992   0.206E-01    0.373E-02
DAV:   7    -0.270588856575E+03   -0.45955E-03   -0.72411E-04 14448   0.639E-01    0.390E-02
DAV:   8    -0.270589069660E+03   -0.21308E-03   -0.41007E-04 13616   0.202E-01    0.336E-02
DAV:   9    -0.270589030132E+03    0.39527E-04   -0.53067E-05 10064   0.124E-01    0.326E-02
DAV:  10    -0.270589065599E+03   -0.35467E-04   -0.89855E-06  8152   0.717E-02    0.323E-02
DAV:  11    -0.270589337757E+03   -0.27216E-03   -0.24996E-04 11096   0.433E-01    0.353E-02
DAV:  12    -0.270589739581E+03   -0.40182E-03   -0.13591E-03 17760   0.842E-01    0.460E-02
DAV:  13    -0.270589966516E+03   -0.22694E-03   -0.33945E-04 11680   0.213E-01    0.327E-02
DAV:  14    -0.270590126074E+03   -0.15956E-03   -0.19577E-03 17592   0.115E+00    0.500E-02
DAV:  15    -0.270590504334E+03   -0.37826E-03   -0.79897E-04 13648   0.218E-01    0.235E-02
DAV:  16    -0.270590514727E+03   -0.10393E-04   -0.11067E-03 16072   0.832E-01    0.404E-02
DAV:  17    -0.270590617303E+03   -0.10258E-03   -0.41866E-04 14712   0.527E-01    0.234E-02
DAV:  18    -0.270590699247E+03   -0.81944E-04   -0.22156E-04 12456   0.528E-01    0.193E-02
DAV:  19    -0.270590755367E+03   -0.56120E-04   -0.17520E-04 10456   0.120E-01    0.158E-02
DAV:  20    -0.270590748367E+03    0.69996E-05   -0.25724E-04 11536   0.398E-01    0.162E-02
DAV:  21    -0.270590797939E+03   -0.49572E-04   -0.65835E-05  9536   0.200E-01    0.997E-03
DAV:  22    -0.270590790786E+03    0.71533E-05   -0.38281E-05  9176   0.195E-01
   1 F= -.27059079E+03 E0= -.27059079E+03  d E =-.894419E-60  mag=    26.0000

  FREE ENERGIE OF THE ION-ELECTRON SYSTEM (eV)
  ---------------------------------------------------
  free  energy   TOTEN  =      -270.59079079 eV

  energy  without entropy=     -270.59079079  energy(sigma->0) =     -270.59079079

 dipolmoment           0.000000      0.000000      0.095477 electrons x Angstroem

 POSITION                                       TOTAL-FORCE (eV/Angst)
 -----------------------------------------------------------------------------------
      0.73547      3.68262      7.08736         0.024031     -0.003522      0.095380
      2.02022      1.03715      7.19652        -0.007148      0.006459      0.032857
      4.12025      1.88457      8.38014         0.073636      0.061753      0.066239
      3.51602      4.58458      8.40464         0.059886     -0.079608      0.068255
      1.76487      2.44244      9.30821        -0.061288      0.079370      0.030390
      1.17426      5.15975      9.33768        -0.086849     -0.061804      0.019649
      3.29774      0.77325     10.52862         0.092595      0.001559     -0.286027
      4.62082      3.38910     10.61668        -0.057686      0.001605     -0.126011
      1.74061      4.17241     11.95620        -0.109177     -0.177894     -0.086866
      1.07649      1.68146     11.97094        -0.178332      0.102057     -0.075457
      4.34803      4.78729     12.79525         0.157031     -0.092787     -0.008320
      3.69502      2.30960     12.80843         0.108501      0.174825      0.006691
      0.80827      3.09582     14.09261         0.043631     -0.000316     -0.293033
      2.11585      0.48260     14.27475        -0.082825     -0.008131      0.147842
      4.17653      4.91253     15.56875        -0.075870      0.153594     -0.053683
      3.52698      2.15935     15.59014        -0.149570     -0.079260     -0.047899
      1.83617      4.29043     16.37758         0.167631      0.102992      0.027099
      1.18326      1.54882     16.40134         0.117831     -0.182581      0.037845
      3.26631      0.74229     17.76849         0.035127      0.007489     -0.400016
      4.58479      3.33679     17.87083        -0.103214      0.033951      0.015890
      1.74251      4.19073     19.07716        -0.137422     -0.217077     -0.082038
      1.14266      1.66434     19.10667        -0.183620      0.145210     -0.089391
      4.33141      4.75551     20.00927         0.252592     -0.156073     -0.107866
      3.73940      2.22236     20.04710         0.159640      0.236136     -0.122087
      0.89194      3.07925     21.21828        -0.030003      0.001725     -0.127574
      2.21573      0.45090     21.25559        -0.110759     -0.009182      0.164713
      2.62966      0.90678      8.79767         0.063323     -0.014122      0.039595
      0.24112      3.23942     12.37045         0.022920     -0.021803      0.131034
      2.67564      0.61125     15.99069         0.062506      0.007844      0.324620
      0.27713      3.20624     19.61890        -0.065720      0.006778      0.314140
      2.70916      0.58815     19.62895         0.043803     -0.035953      0.204667
      0.21074      3.53022      8.70834        -0.003519      0.020578     -0.061505
      2.71567      0.62658     12.38269        -0.015356     -0.000201      0.010598
      0.19988      3.23186     15.98903        -0.026329     -0.003611      0.230270
 -----------------------------------------------------------------------------------
    total drift:                                0.005832     -0.025028     -0.027127

 magnetization (x)

# of ion       s       p       d       f       tot
--------------------------------------------------
    1        0.006   0.357   0.001   0.000   0.363
    2        0.002   0.064   0.002   0.000   0.068
    3        0.004   0.047   0.002   0.000   0.054
    4        0.004   0.049   0.002   0.000   0.056
    5        0.004   0.048   0.002   0.000   0.055
    6        0.004   0.046   0.002   0.000   0.052
    7        0.003   0.033   0.002   0.000   0.039
    8        0.004   0.048   0.002   0.000   0.054
    9        0.004   0.022   0.003   0.000   0.028
   10        0.004   0.023   0.003   0.000   0.030
   11        0.004   0.024   0.003   0.000   0.030
   12        0.004   0.023   0.003   0.000   0.029
   13        0.003   0.012   0.003   0.000   0.018
   14        0.003   0.010   0.003   0.000   0.016
   15        0.004   0.023   0.003   0.000   0.030
   16        0.004   0.025   0.003   0.000   0.031
   17        0.004   0.024   0.003   0.000   0.031
   18        0.004   0.022   0.003   0.000   0.029
   19        0.001   0.005   0.003   0.000   0.008
   20        0.003   0.031   0.002   0.000   0.037
   21        0.004   0.012   0.003   0.000   0.020
   22        0.004   0.013   0.004   0.000   0.021
   23        0.004   0.017   0.004   0.000   0.024
   24        0.004   0.016   0.003   0.000   0.023
   25        0.002   0.056   0.002   0.000   0.060
   26        0.001  -0.002   0.003   0.000   0.002
   27        0.013   0.017   2.841   0.001   2.871
   28        0.013   0.018   2.932   0.001   2.965
   29        0.013   0.017   2.930   0.001   2.962
   30        0.013   0.016   2.914   0.001   2.944
   31        0.012   0.012   3.662   0.000   3.686
   32        0.012   0.015   3.267   0.000   3.295
   33        0.008   0.009   2.712   0.000   2.729
   34        0.008   0.009   2.712   0.000   2.729
--------------------------------------------------
tot          0.182   1.164  24.040   0.004  25.389
```

The whole job in r²SCAN+rVV10+U, with the crystal's run, took 302 minutes on a machine with 16 CPU cores. For each point the relaxation's driver returned the following. Its force is the largest on a free atom, after the crystal's are taken off.

| Point | Energy (eV) | Work added back (eV) | Largest force (eV/Å) | Surface energy (J/m²) | Expected further fall (J/m²) | Electronic cycles |
| --- | --- | --- | --- | --- | --- | --- |
| 1 | −270.5908 | 0.0160 | 0.497 | 0.1584 | 0.0077 | 22 |

At the lowest point, γ = (E_slab + W − N e_crystal)/2A = (−270.5908 + (0.0160) − 34 × (−7.97315))/(2 × 25.91) = 0.00988 eV/Å², or 0.158 J/m². PET-OMat gave 0.092. The largest force on a held atom is 0.33 eV/Å. No step was taken in DFT, so this is its energy at PET-OMat's geometry, and a step is expected to gain 0.0077 J/m².

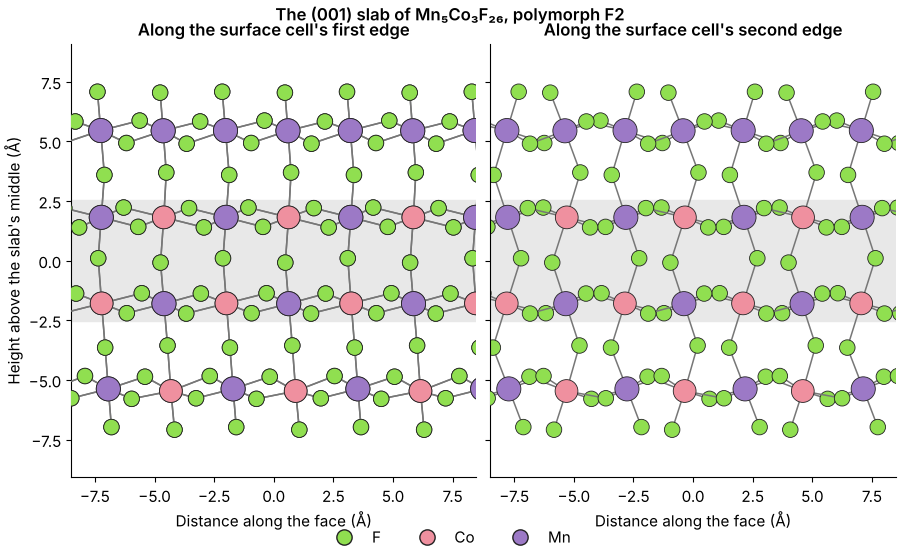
The (001) slab as PET-OMat relaxed it, seen edge on from two directions, with vacuum above and below. The grey band spans the atoms that were held where the crystal has them.

To test the thickness, the same cut is relaxed in PET-OMat with more repeats and a deeper skin of free atoms, in the cut's own symmetry. It returned:

| Atoms | Thickness (Å) | Energy (eV) | Crystal's energy per atom (eV) | γ (J/m²) |
| --- | --- | --- | --- | --- |
| 34 | 14.07 | −173.7370 | −5.118626 | 0.0916 |
| 68 | 29.36 | −347.9047 | −5.118626 | 0.0500 |

To test the mesh, the first point is run again on 6×6×1, with the crystal on 6×6×2. The crystal's energy and then the slab's:

```
  FREE ENERGIE OF THE ION-ELECTRON SYSTEM (eV)
  ---------------------------------------------------
  free  energy   TOTEN  =      -271.06541817 eV

  energy  without entropy=     -271.06541817  energy(sigma->0) =     -271.06541817

  FREE ENERGIE OF THE ION-ELECTRON SYSTEM (eV)
  ---------------------------------------------------
  free  energy   TOTEN  =      -270.57570061 eV

  energy  without entropy=     -270.57570061  energy(sigma->0) =     -270.57570061
```

With 0.0155 eV of work added back, they give 0.1562 J/m² against 0.1584, a change of −0.0022.

Once relaxed it has F outermost. The atom that moved most is F 26, by 0.12 Å. The atoms are numbered in the order of VASP's output. In the table x and y lie in the face and z is the height above the slab's middle, all in Å. The move is from the atom's place in the crystal, and a positive outward move is away from the middle. Neighbours are counted out to the bonds' cutoffs.

| Atom | x | y | z | Move | Outward | Neighbours in the crystal, as cut and relaxed |
| --- | --- | --- | --- | --- | --- | --- |
| F 1 | 0.735 | 3.683 | −7.088 | 0.118 | +0.053 | 1, 1, 1 |
| F 2 | 2.020 | 1.037 | −6.979 | 0.052 | +0.041 | 1, 1, 1 |
| F 3 | 4.120 | 1.885 | −5.795 | 0.063 | +0.053 | 2, 2, 2 |
| F 4 | 3.516 | 4.585 | −5.771 | 0.063 | +0.042 | 2, 2, 2 |
| F 5 | 1.765 | 2.442 | −4.867 | 0.051 | +0.043 | 2, 2, 2 |
| F 6 | 1.174 | 5.160 | −4.838 | 0.052 | +0.034 | 2, 2, 2 |
| F 7 | 3.298 | 0.773 | −3.647 | 0.051 | +0.027 | 2, 2, 2 |
| F 8 | 4.621 | 3.389 | −3.559 | 0.011 | +0.010 | 2, 2, 2 |
| F 9 | 1.741 | 4.172 | −2.219 | held |  | 2, 2, 2 |
| F 10 | 1.076 | 1.681 | −2.204 | held |  | 2, 2, 2 |
| F 11 | 4.348 | 4.787 | −1.380 | held |  | 2, 2, 2 |
| F 12 | 3.695 | 2.310 | −1.367 | held |  | 2, 2, 2 |
| F 13 | 0.808 | 3.096 | −0.083 | held |  | 2, 2, 2 |
| F 14 | 2.116 | 0.483 | 0.099 | held |  | 2, 2, 2 |
| F 15 | 4.177 | 4.913 | 1.393 | held |  | 2, 2, 2 |
| F 16 | 3.527 | 2.159 | 1.415 | held |  | 2, 2, 2 |
| F 17 | 1.836 | 4.290 | 2.202 | held |  | 2, 2, 2 |
| F 18 | 1.183 | 1.549 | 2.226 | held |  | 2, 2, 2 |
| F 19 | 3.266 | 0.742 | 3.593 | 0.013 | +0.011 | 2, 2, 2 |
| F 20 | 4.585 | 3.337 | 3.696 | 0.059 | +0.032 | 2, 2, 2 |
| F 21 | 1.743 | 4.191 | 4.902 | 0.052 | +0.016 | 2, 2, 2 |
| F 22 | 1.143 | 1.664 | 4.931 | 0.063 | +0.036 | 2, 2, 2 |
| F 23 | 4.331 | 4.756 | 5.834 | 0.075 | +0.050 | 2, 2, 2 |
| F 24 | 3.739 | 2.222 | 5.872 | 0.104 | +0.078 | 2, 2, 2 |
| F 25 | 0.892 | 3.079 | 7.043 | 0.073 | +0.031 | 1, 1, 1 |
| F 26 | 2.216 | 0.451 | 7.080 | 0.125 | +0.045 | 1, 1, 1 |
| Mn 27 | 2.630 | 0.907 | −5.378 | 0.051 | +0.034 | 6, 6, 6 |
| Mn 28 | 0.241 | 3.239 | −1.805 | held |  | 6, 6, 6 |
| Mn 29 | 2.676 | 0.611 | 1.815 | held |  | 6, 6, 6 |
| Mn 30 | 0.277 | 3.206 | 5.444 | 0.067 | +0.028 | 6, 6, 6 |
| Mn 31 | 2.709 | 0.588 | 5.454 | 0.065 | +0.027 | 6, 6, 6 |
| Co 32 | 0.211 | 3.530 | −5.467 | 0.041 | +0.024 | 6, 6, 6 |
| Co 33 | 2.716 | 0.627 | −1.793 | held |  | 6, 6, 6 |
| Co 34 | 0.200 | 3.232 | 1.814 | held |  | 6, 6, 6 |

These are the cut slab's bonds that have an atom within 2 Å of the outermost ones, with the same pairs of atoms after relaxing.

| Bond | Count | Mean and range as cut (Å) | Relaxed (Å) |
| --- | --- | --- | --- |
| Co–F | 6 | 1.936 (1.71 to 2.00) | 1.940 (1.71 to 1.99) |
| Mn–F | 18 | 1.853 (1.70 to 1.97) | 1.856 (1.71 to 1.98) |

The surface stress f is the face's pull on the crystal along it. VASP printed these stresses for the slab's lowest point and then for the crystal, where a negative one is tension. x and y are those of the coordinates above, in which the surface cell's edges are (4.953, 0.000) and (0.001, 5.232) Å.

```
  Direction    XX          YY          ZZ          XY          YZ          ZX
  in kB      -0.71231    -0.74399    -5.63069    -0.18726     0.06783    -1.12099

  Direction    XX          YY          ZZ          XY          YZ          ZX
  in kB       1.17147     0.96956     3.42802     0.01251    -0.34630     0.03774
```

With the slab's cell of 734.7 Å³, and the 396.3 Å³ that its atoms fill in the crystal, f = −0.01 (σ_slab V_slab − σ_crystal V_crystal)/2A in N/m. So f_xx = −0.01 × (−0.712 × 734.7 − (1.171) × 396.3)/(2 × 25.91) = 0.19 N/m, and likewise f_yy = 0.18 and f_xy = 0.03. Its principal values are 0.16 and 0.21 N/m. A positive value means that the face would shrink, and each is the mean of the slab's two sides.

At the starting geometry the slab's stress and the crystal's on the finer mesh were:

```
  Direction    XX          YY          ZZ          XY          YZ          ZX
  in kB      -1.19401    -1.72413    -6.44659    -0.05591    -0.05499    -0.83442

  Direction    XX          YY          ZZ          XY          YZ          ZX
  in kB       1.55990     0.22180     3.14996    -0.04911    -0.40410     1.09562
```

There f_xx, f_yy and f_xy are 0.19, 0.18 and 0.03 N/m on the usual mesh, and 0.29, 0.26 and 0.00 on the finer. The largest change of a principal value is 0.10 N/m.

The error bar of this face's principal stresses, in N/m, is 0.104 for the mesh. It leaves out the thickness and the held atoms.

By Tersoff and Hamann's rule, an STM's current follows the density of the states between the Fermi level and the bias, at the tip. The tip is set to follow the density that those states have on average 2.5 Å above the outermost atom, or 8 times their largest near 5 Å if that is more. From VASP's partial densities the program returned:

| States | Window on the slab's zero (eV) | Levels in it | Density followed (e/Å³) | Lowest and highest tip (Å) | Corrugation (Å) |
| --- | --- | --- | --- | --- | --- |
| filled | −4.63 to −4.12 | 64 | 5.22e−06 | −0.08 and 1.96 | at least 2.04 |
| empty | −3.01 to −2.50 | 66 | 6.72e−06 | −0.98 and 2.30 | at least 3.28 |

The tip is kept between −2.0 and 5 Å. An image that rests on few levels depends on the k-mesh. A crystal with a gap would have to be doped, or be a thin film on a conductor, to be imaged.

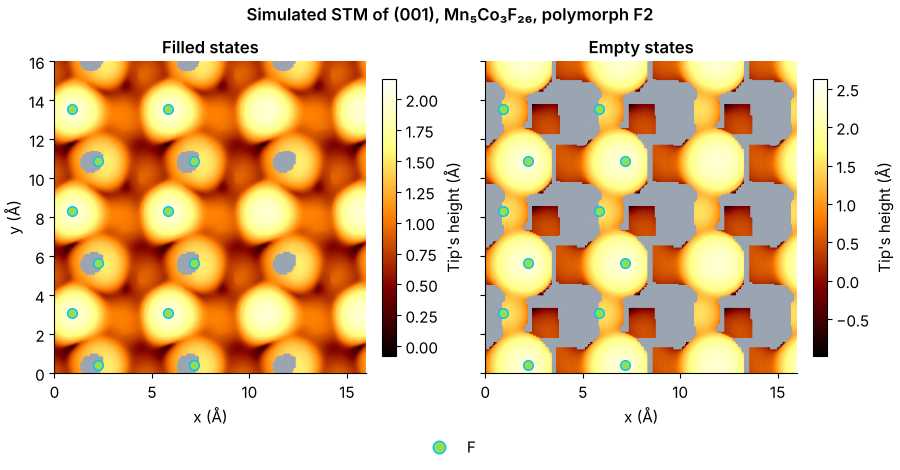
The (001) slab's upper side in a simulated constant-current STM, from its filled and empty states within 0.5 eV of the gap. Heights are from the outermost atom, and the atoms within 1.2 Å of that are marked in the left half. In the grey areas the tip came within 1.5 Å of an atom, or within 0.15 Å of its lowest allowed height, before it reached that current, and gaps of under about 1 Å between such areas are grey too.

### What the slabs give

| Face | DFT (J/m²) | PET-OMat (J/m²) | Ratio | 2γ in DFT (meV/Å²) |
| --- | --- | --- | --- | --- |
| (001) | 0.158 | 0.092 | 1.73 | 19.8 |

The errors of (001) in J/m² are 0.008 for further relaxation, 0.042 for the thickness and 0.002 for the mesh, which combine as √(0.008² + 0.042² + 0.002²) = 0.043. The error bars cover further relaxation, the thickness and the mesh. They don't cover any difference between the slab's and the crystal's filling of the orbitals or the functional's own error.

The least work that parts the crystal along (001) is that of making two faces, 2γ = 0.317 J/m², or less once the slab is fully relaxed. Since that cut breaks no bond of the first shells, it is also the energy of peeling thick flakes apart there.

### Result

The one face calculated in r²SCAN+rVV10+U, (001), has 0.16 ± 0.04 J/m², with F outermost. Its cut breaks no bond of the crystal's first shells. Making two such faces takes at most 2γ = 0.32 J/m², or 20 meV/Å². PET-OMat gives 0.09 for it. The error bars cover further relaxation, the thickness and the mesh. They don't cover any difference between the slab's and the crystal's filling of the orbitals or the functional's own error. In PET-OMat the 12 faces run from 0.09 to 0.66 J/m².

By PET-OMat's energies the equilibrium crystal has the most area on (001) (76% of its area), (100) (12%) and (010) (12%), with a mean of 0.21 J/m².

### Limits

The faces are clean, in vacuum and at 0 K, and have the crystal's own composition. A rearrangement that one shake missed, a reconstruction in a larger cell, another termination or adsorbed molecules could lower them. The relaxation of (001) ended with forces of up to 0.50 eV/Å. Its next step was expected to gain 0.008 J/m², and later ones could gain more. (001) has one DFT point, at PET-OMat's geometry. The two sides of (001) differ, so its energy is their mean. The shape lacks (221), which gave no usable slab and might take a share of it. In PET-OMat an atom moves over 2 Å on (102), (0 1 −2), (012), (0 1 −1) and (011), which may be a reaction. DFT didn't check that, and the ranking depends on it. PET-OMat's γ is far from DFT's, so its ranking, its choice of cuts and the shape are unreliable, and no error bar covers that.

On (001) the ± may be too small, as one slab in PET-OMat's test of the thickness ran away and is left out.

## Band edges against the vacuum of Mn₅Co₃F₂₆, polymorph F2

### Set-up

The slabs are cut from polymorph F2, in its state F2-14, as DFT relaxed it. All the spins start parallel. No other order or filling of the orbitals was tried in the slabs. U is 2.7 eV on Mn and 3.3 eV on Co, as calculated for this crystal. The crystal's cell and atoms were relaxed without U, and are kept. The slabs are those of the surface energies, with the same indices.

A crystal's levels have no zero of their own, so a slab ties them to the vacuum. A thin slab's own levels are moved by its faces and by confinement, so the crystal's edges are carried into it instead, by the potential at the cores of the atoms in its middle. The ionisation energy runs from the valence top to the vacuum, and the electron affinity from the conduction bottom. Both depend on the face, through its dipole.

### The crystal

In r²SCAN+rVV10+U on a 5×5×2 mesh, VASP printed the potential at each atom's core, and the levels at the k-points of the two edges:

```
 average (electrostatic) potential at core
       1-120.8207       2-120.8045       3-120.8392       4-120.7038       5-120.7187
       6-120.3385       7-120.9568       8-120.7011       9-119.9707      10-120.9246
      11-120.9566      12-121.0610      13-120.7457      14-120.9450      15-120.8129
      16-119.5318      17-120.8298      18-120.3768      19-119.7093      20-121.2109
      21-121.0981      22-120.6858      23-119.7377      24-120.8437      25-120.7020
      26-120.9157      27-100.8206      28-100.3006      29-100.4031      30 -98.5688
      31-100.9126      32 -94.0180      33 -93.9714      34 -97.6171

 spin component 2
 k-point     9 :       0.0000    0.4000    0.0000
  band No.  band energies     occupation 
    139       0.4800      1.00000
    140       0.5098      1.00000
    141       0.5620      1.00000
    142       2.3131      0.00000
    143       2.3261      0.00000
    144       2.9952      0.00000

 spin component 1
 k-point    12 :      -0.4000    0.4000    0.0000
  band No.  band energies     occupation 
    165      -0.5071      1.00000
    166      -0.4922      1.00000
    167       0.1017      1.00000
    168       1.7475      0.00000
    169       1.9651      0.00000
    170       2.0057      0.00000
```

The highest filled level is 0.562 eV and the lowest empty one 1.748, on the crystal's own zero. The gap on this mesh is 1.186 eV.

### The (001) face

The slab has 34 atoms in 1 repeat of the crystal, and as cut is 14.1 Å thick. No thicker one was run in DFT.

This is VASP's electrostatic energy of an electron, averaged over planes, on the slab's own zero. Each pair is a height above the slab's middle in Å and the energy in eV.

```
−13.68 5.207; −13.18 5.207; −12.68 5.207; −12.18 5.207; −11.68 5.207; −11.18 5.207; −10.68 5.207; −10.18 5.206; −9.68 5.206; −9.18 5.204; −8.68 5.192; −8.18 5.099; −7.68 4.297; −7.18 −1.360; −6.68 −0.290; −6.18 −3.530; −5.68 −13.558; −5.18 −11.736; −4.68 −6.861; −4.18 0.797; −3.68 −3.016; −3.18 0.371; −2.68 −1.710; −2.18 −12.351; −1.68 −12.991; −1.18 −7.776; −0.68 0.681; −0.18 −2.227; 0.32 −0.900; 0.82 −0.147; 1.32 −10.585; 1.82 −13.210; 2.32 −10.042; 2.82 0.282; 3.32 −0.550; 3.82 −2.096; 4.32 0.599; 4.82 −8.795; 5.32 −11.960; 5.82 −12.258; 6.32 −1.021; 6.82 −0.781; 7.32 0.840; 7.82 5.344; 8.32 5.817; 8.82 5.870; 9.32 5.876; 9.82 5.876; 10.32 5.876; 10.82 5.876; 11.32 5.875; 11.82 5.875; 12.32 5.875; 12.82 5.875; 13.32 5.875; 13.82 5.875
```

The vacuum level, read 1.5 Å from the cell's edge, is 5.207 eV below the slab and 5.875 above it. It changes by 0.000 eV over the next 0.7 Å inward.

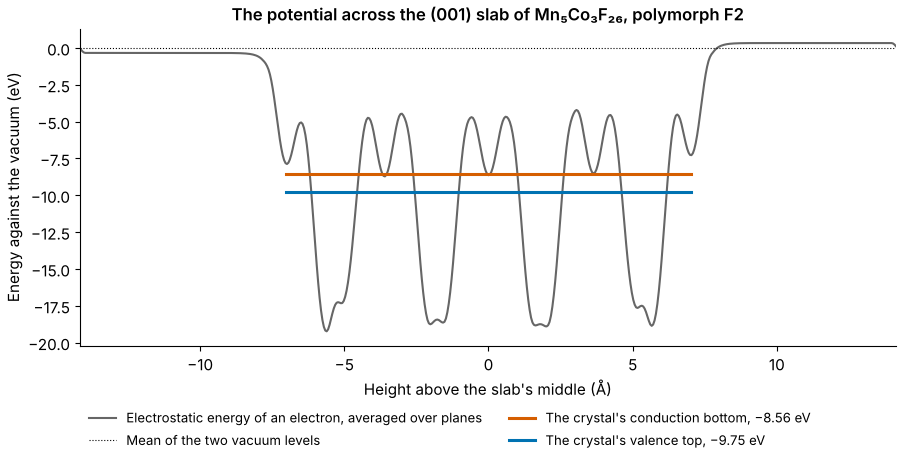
The potential across the (001) slab in r²SCAN+rVV10+U, with the crystal's band edges placed on it. The step at the cell's edge is the dipole correction.

VASP printed the potential at each atom's core, and the levels at the k-points of the slab's highest filled one and its lowest empty one:

```
 average (electrostatic) potential at core
       1-124.7788       2-124.5443       3-125.5644       4-125.5783       5-125.6513
       6-125.6120       7-125.1619       8-125.8675       9-125.6857      10-125.6844
      11-125.6747      12-125.6619      13-125.7405      14-125.8234      15-125.6424
      16-125.6466      17-125.6510      18-125.6365      19-125.7434      20-124.7953
      21-125.2446      22-125.2838      23-125.1166      24-125.0889      25-124.0043
      26-123.8203      27-105.2763      28-105.6501      29-105.6183      30-104.7148
      31-102.9639      32-102.5000      33 -98.7972      34 -98.7253

 spin component 1
 k-point     3 :       0.4000    0.0000    0.0000
  band No.  band energies     occupation 
    165      -5.0298      1.00000
    166      -4.8523      1.00000
    167      -4.1284      1.00000
    168      -2.8823      0.00000
    169      -2.7398      0.00000
    170      -2.5743      0.00000

 spin component 1
 k-point     1 :       0.0000    0.0000    0.0000
  band No.  band energies     occupation 
    165      -4.9922      1.00000
    166      -4.8097      1.00000
    167      -4.6708      1.00000
    168      -3.0039      0.00000
    169      -2.6203      0.00000
    170      -2.1632      0.00000
```

The potential at each atom's core, in eV, is compared with that at the same site of the crystal. The atoms marked as inner give the shift between the two zeros, and the others show how far the face's influence reaches.

| Atom | Height (Å) | In the slab | In the crystal | Shift | Inner |
| --- | --- | --- | --- | --- | --- |
| F 1 | −7.09 | −124.779 | −119.971 | −4.808 |  |
| F 2 | −6.98 | −124.544 | −119.738 | −4.807 |  |
| F 3 | −5.80 | −125.564 | −120.686 | −4.879 |  |
| F 4 | −5.77 | −125.578 | −120.701 | −4.877 |  |
| Co 32 | −5.47 | −102.500 | −97.617 | −4.883 |  |
| Mn 27 | −5.38 | −105.276 | −100.403 | −4.873 |  |
| F 5 | −4.87 | −125.651 | −120.746 | −4.906 |  |
| F 6 | −4.84 | −125.612 | −120.719 | −4.893 |  |
| F 7 | −3.65 | −125.162 | −120.377 | −4.785 |  |
| F 8 | −3.56 | −125.868 | −121.061 | −4.806 |  |
| F 9 | −2.22 | −125.686 | −120.844 | −4.842 | yes |
| F 10 | −2.20 | −125.684 | −120.839 | −4.845 | yes |
| Mn 28 | −1.80 | −105.650 | −100.821 | −4.829 | yes |
| Co 33 | −1.79 | −98.797 | −93.971 | −4.826 | yes |
| F 11 | −1.38 | −125.675 | −120.830 | −4.845 | yes |
| F 12 | −1.37 | −125.662 | −120.821 | −4.841 | yes |
| F 13 | −0.08 | −125.740 | −120.957 | −4.784 | yes |
| F 14 | 0.10 | −125.823 | −121.098 | −4.725 | yes |
| F 15 | 1.39 | −125.642 | −120.916 | −4.727 | yes |
| F 16 | 1.41 | −125.647 | −120.925 | −4.722 | yes |
| Co 34 | 1.81 | −98.725 | −94.018 | −4.707 | yes |
| Mn 29 | 1.82 | −105.618 | −100.913 | −4.706 | yes |
| F 17 | 2.20 | −125.651 | −120.957 | −4.694 | yes |
| F 18 | 2.23 | −125.636 | −120.945 | −4.692 | yes |
| F 19 | 3.59 | −125.743 | −121.211 | −4.532 |  |
| F 20 | 3.70 | −124.795 | −120.338 | −4.457 |  |
| F 21 | 4.90 | −125.245 | −120.805 | −4.440 |  |
| F 22 | 4.93 | −125.284 | −120.813 | −4.471 |  |
| Mn 30 | 5.44 | −104.715 | −100.301 | −4.414 |  |
| Mn 31 | 5.45 | −102.964 | −98.569 | −4.395 |  |
| F 23 | 5.83 | −125.117 | −120.704 | −4.413 |  |
| F 24 | 5.87 | −125.089 | −120.702 | −4.387 |  |
| F 25 | 7.04 | −124.004 | −119.709 | −4.295 |  |
| F 26 | 7.08 | −123.820 | −119.532 | −4.288 |  |

The 14 inner atoms' mean shift is −4.770 eV, with a scatter of 0.015 about a slope that, if it went on, would drop 0.25 eV from the middle to a side.

So the crystal's valence top lies at 0.562 + (−4.770) = −4.208 eV on the slab's zero. The ionisation energy is 5.541 − (−4.208) = 9.749 eV, as the mean of 9.41 below and 10.08 above. The electron affinity is that less the gap, 9.749 − 1.186 = 8.563 eV.

To test the mesh, the slab's starting geometry is run on 5×5×1 and on 6×6×1. The cores' potentials and the planar averages, on each in turn:

```
 average (electrostatic) potential at core
       1-124.7788       2-124.5443       3-125.5644       4-125.5783       5-125.6513
       6-125.6120       7-125.1619       8-125.8675       9-125.6857      10-125.6844
      11-125.6747      12-125.6619      13-125.7405      14-125.8234      15-125.6424
      16-125.6466      17-125.6510      18-125.6365      19-125.7434      20-124.7953
      21-125.2446      22-125.2838      23-125.1166      24-125.0889      25-124.0043
      26-123.8203      27-105.2763      28-105.6501      29-105.6183      30-104.7148
      31-102.9639      32-102.5000      33 -98.7972      34 -98.7253

−12.68 5.207; −11.18 5.207; −9.68 5.206; −8.18 5.099; −6.68 −0.290; −5.18 −11.736; −3.68 −3.016; −2.18 −12.351; −0.68 0.681; 0.82 −0.147; 2.32 −10.042; 3.82 −2.096; 5.32 −11.960; 6.82 −0.781; 8.32 5.817; 9.82 5.876; 11.32 5.875; 12.82 5.875

 average (electrostatic) potential at core
       1-124.7811       2-124.5519       3-125.5704       4-125.5854       5-125.6552
       6-125.6156       7-125.1885       8-125.8622       9-125.6606      10-125.6587
      11-125.6478      12-125.6349      13-125.7383      14-125.8384      15-125.6315
      16-125.6374      17-125.6432      18-125.6277      19-125.7437      20-124.8029
      21-125.2422      22-125.2810      23-125.1164      24-125.0887      25-124.0053
      26-123.8215      27-105.2815      28-105.6349      29-105.6146      30-104.7159
      31-102.9647      32-102.5015      33 -98.7844      34 -98.7208

−12.68 5.194; −11.18 5.194; −9.68 5.194; −8.18 5.091; −6.68 −0.294; −5.18 −11.740; −3.68 −3.018; −2.18 −12.331; −0.68 0.683; 0.82 −0.147; 2.32 −10.038; 3.82 −2.097; 5.32 −11.961; 6.82 −0.782; 8.32 5.817; 9.82 5.880; 11.32 5.883; 12.82 5.885
```

The vacuum level less the inner cores' mean is 5.541 − (−118.974) = 124.515 eV on the first, and 5.539 − (−118.962) = 124.501 on the second.

For both energies the error in eV is 0.015 for the inner cores' scatter, 0.251 for the field inside and 0.014 for the mesh, which combine as √(0.015² + 0.251² + 0.014²) = 0.252. The slab's highest filled level lies 0.08 eV above the crystal's valence top. Within the atoms' spheres it is 62% Mn d and 36% F p, with 100% on the 47% of the atoms that lie within 2.5 Å of the outermost. The slab's lowest empty level lies 0.02 eV above the crystal's conduction bottom. Within the atoms' spheres it is 68% Mn d, 27% F p and 2% F s, with 4% on the 47% of the atoms that lie within 2.5 Å of the outermost.

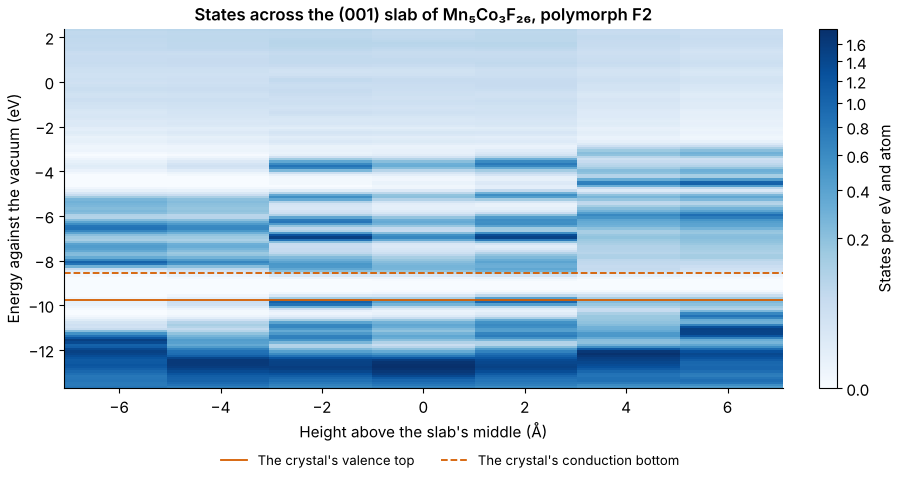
The density of states in slices across the (001) slab in r²SCAN+rVV10+U, counting only what lies within the atoms' spheres, with each atom shared between its two nearest slices. It comes from a 5×5×1 mesh with each level broadened by a Gaussian of 0.1 eV, so edges are blurred and a wide band can show false dips. The colour scale is stretched at its low end, so that faint states show.

These are the states per eV and atom near the edges, by slices of height in Å. Energies are in eV from the crystal's valence top.

| Energy | −7.1 to −5.1 | −5.1 to −3.0 | −3.0 to −1.0 | −1.0 to 1.0 | 1.0 to 3.0 | 3.0 to 5.1 | 5.1 to 7.1 |
| --- | --- | --- | --- | --- | --- | --- | --- |
| −2.32 | 1.509 | 0.865 | 0.428 | 0.346 | 0.696 | 1.640 | 1.275 |
| −2.12 | 1.105 | 0.464 | 0.104 | 0.086 | 0.230 | 0.581 | 0.567 |
| −1.92 | 1.379 | 0.418 | 0.257 | 0.098 | 0.099 | 0.197 | 0.273 |
| −1.72 | 1.198 | 0.348 | 0.712 | 0.326 | 0.535 | 0.346 | 0.686 |
| −1.52 | 0.542 | 0.189 | 0.478 | 0.282 | 0.661 | 0.476 | 1.467 |
| −1.32 | 0.052 | 0.061 | 0.479 | 0.236 | 0.438 | 0.300 | 1.493 |
| −1.12 | 0.035 | 0.126 | 0.640 | 0.364 | 0.614 | 0.229 | 0.678 |
| −0.92 | 0.009 | 0.035 | 0.134 | 0.158 | 0.335 | 0.170 | 0.326 |
| −0.72 | 0.000 | 0.001 | 0.006 | 0.010 | 0.026 | 0.164 | 0.851 |
| −0.52 | 0.000 | 0.000 | 0.003 | 0.002 | 0.003 | 0.057 | 0.253 |
| −0.32 | 0.001 | 0.012 | 0.296 | 0.083 | 0.089 | 0.102 | 0.133 |
| −0.12 | 0.005 | 0.043 | 1.034 | 0.428 | 0.950 | 0.224 | 0.243 |
| 0.08 | 0.000 | 0.006 | 0.133 | 0.120 | 0.424 | 0.126 | 0.142 |
| 0.28 | 0.000 | 0.000 | 0.001 | 0.001 | 0.005 | 0.005 | 0.007 |
| 0.48 | 0.000 | 0.000 | 0.000 | 0.000 | 0.000 | 0.000 | 0.000 |
| 0.68 | 0.000 | 0.000 | 0.000 | 0.000 | 0.000 | 0.000 | 0.000 |
| 0.88 | 0.000 | 0.000 | 0.000 | 0.000 | 0.000 | 0.000 | 0.000 |
| 1.08 | 0.000 | 0.002 | 0.018 | 0.017 | 0.026 | 0.004 | 0.002 |
| 1.28 | 0.010 | 0.031 | 0.208 | 0.186 | 0.290 | 0.047 | 0.023 |
| 1.48 | 0.291 | 0.218 | 0.476 | 0.276 | 0.309 | 0.056 | 0.043 |
| 1.68 | 1.014 | 0.640 | 0.402 | 0.219 | 0.389 | 0.065 | 0.062 |
| 1.88 | 0.337 | 0.275 | 0.237 | 0.123 | 0.244 | 0.108 | 0.131 |
| 2.08 | 0.237 | 0.158 | 0.068 | 0.037 | 0.094 | 0.083 | 0.107 |
| 2.28 | 0.417 | 0.270 | 0.055 | 0.018 | 0.013 | 0.098 | 0.132 |
| 2.48 | 0.405 | 0.305 | 0.052 | 0.016 | 0.024 | 0.119 | 0.168 |
| 2.68 | 0.124 | 0.115 | 0.838 | 0.347 | 0.784 | 0.156 | 0.198 |
| 2.88 | 0.211 | 0.191 | 1.241 | 0.549 | 1.322 | 0.169 | 0.206 |
| 3.08 | 0.648 | 0.497 | 0.101 | 0.054 | 0.138 | 0.125 | 0.181 |
| 3.28 | 0.801 | 0.616 | 0.185 | 0.168 | 0.403 | 0.289 | 0.384 |
| 3.48 | 0.385 | 0.332 | 0.807 | 0.340 | 0.558 | 0.334 | 0.432 |
| 3.68 | 0.095 | 0.086 | 0.376 | 0.182 | 0.462 | 0.527 | 0.740 |

### The hybrid's correction

A semilocal functional usually puts a crystal's filled levels too high and its gap too narrow. The effect of the hybrid HSE06 is found on a thin slab of 34 atoms cut on (001) and relaxed in PET-OMat, and on the crystal. Each is run in both functionals at one geometry, cutoff (500 eV) and mesh, so that those errors cancel. The slab gives the move of the valence top against the vacuum, and the crystal the change of the gap. The hybrid has no U.

The thin slab in r²SCAN+rVV10+U, with its cycles, its levels at the two edges and its planar average:

```
       N       E                     dE             d eps       ncg     rms          rms(c)
DAV:   1    -0.270336118153E+03   -0.27034E+03   -0.15605E-03  6240   0.141E+00    0.948E-02
DAV:   2    -0.270336219164E+03   -0.10101E-03   -0.93307E-04  6435   0.364E-01    0.816E-02
DAV:   3    -0.270336195905E+03    0.23259E-04   -0.80214E-05  4965   0.212E-01    0.634E-02
DAV:   4    -0.270336309623E+03   -0.11372E-03   -0.15186E-04  5565   0.251E-01    0.533E-02
DAV:   5    -0.270336352044E+03   -0.42421E-04   -0.74153E-05  3720   0.646E-02    0.510E-02
DAV:   6    -0.270336422572E+03   -0.70528E-04   -0.43536E-05  3825   0.107E-01    0.574E-02
DAV:   7    -0.270336524072E+03   -0.10150E-03   -0.38091E-05  3465   0.967E-02    0.624E-02
DAV:   8    -0.270336567632E+03   -0.43560E-04   -0.14833E-05  2625   0.484E-02    0.632E-02
DAV:   9    -0.270336702029E+03   -0.13440E-03   -0.44608E-05  3105   0.166E-01    0.602E-02
DAV:  10    -0.270337110898E+03   -0.40887E-03   -0.46924E-04  5850   0.465E-01    0.538E-02
DAV:  11    -0.270337664199E+03   -0.55330E-03   -0.15610E-03  5655   0.768E-01    0.678E-02
DAV:  12    -0.270338079905E+03   -0.41571E-03   -0.34557E-04  5535   0.138E-01    0.487E-02
DAV:  13    -0.270338083141E+03   -0.32364E-05   -0.24183E-05  3360   0.418E-02
   1 F= -.27033808E+03 E0= -.27033808E+03  d E =-.467510E-36  mag=    26.0000

 spin component 2
 k-point     3 :       0.0000    0.5000    0.0000
  band No.  band energies     occupation 
    139      -4.3078      1.00000
    140      -4.2931      1.00000
    141      -4.2175      1.00000
    142      -2.5506      0.00000
    143      -2.5299      0.00000
    144      -1.8508      0.00000

 spin component 1
 k-point     1 :       0.0000    0.0000    0.0000
  band No.  band energies     occupation 
    165      -5.0169      1.00000
    166      -4.8062      1.00000
    167      -4.7525      1.00000
    168      -3.0816      0.00000
    169      -2.6954      0.00000
    170      -2.1947      0.00000

−13.68 5.217; −13.18 5.217; −12.68 5.217; −12.18 5.217; −11.68 5.217; −11.18 5.216; −10.68 5.216; −10.18 5.216; −9.68 5.215; −9.18 5.214; −8.68 5.202; −8.18 5.110; −7.68 4.317; −7.18 −1.331; −6.68 −0.325; −6.18 −3.648; −5.68 −13.499; −5.18 −11.710; −4.68 −6.874; −4.18 0.738; −3.68 −3.056; −3.18 0.375; −2.68 −1.753; −2.18 −12.396; −1.68 −13.022; −1.18 −7.824; −0.68 0.629; −0.18 −2.278; 0.32 −0.950; 0.82 −0.195; 1.32 −10.626; 1.82 −13.235; 2.32 −10.070; 2.82 0.292; 3.32 −0.126; 3.82 −2.137; 4.32 0.758; 4.82 −8.168; 5.32 −11.396; 5.82 −12.405; 6.32 −2.380; 6.82 −0.612; 7.32 0.477; 7.82 5.303; 8.32 5.835; 8.82 5.895; 9.32 5.903; 9.82 5.904; 10.32 5.904; 10.82 5.905; 11.32 5.905; 11.82 5.905; 12.32 5.905; 12.82 5.905; 13.32 5.905; 13.82 5.905
```

The crystal in r²SCAN+rVV10+U:

```
       N       E                     dE             d eps       ncg     rms          rms(c)
DAV:   1    -0.271180998233E+03   -0.27118E+03   -0.62064E+00  7500   0.533E+01    0.467E+00
DAV:   2    -0.270988433110E+03    0.19257E+00   -0.10902E+00  7935   0.227E+01    0.194E+00
DAV:   3    -0.270968529846E+03    0.19903E-01   -0.25656E-01  8130   0.103E+01    0.125E+00
DAV:   4    -0.270965454528E+03    0.30753E-02   -0.36871E-02  7755   0.385E+00    0.806E-01
DAV:   5    -0.270958615088E+03    0.68394E-02   -0.16267E-02  8310   0.303E+00    0.484E-01
DAV:   6    -0.270957331703E+03    0.12834E-02   -0.99382E-03  8115   0.191E+00    0.310E-01
DAV:   7    -0.270957447152E+03   -0.11545E-03   -0.56766E-03  8295   0.155E+00    0.249E-01
DAV:   8    -0.270958268901E+03   -0.82175E-03   -0.25344E-03  8400   0.154E+00    0.203E-01
DAV:   9    -0.270959837202E+03   -0.15683E-02   -0.33213E-03  8250   0.158E+00    0.174E-01
DAV:  10    -0.270962008417E+03   -0.21712E-02   -0.40023E-03  8340   0.133E+00    0.144E-01
DAV:  11    -0.270963805900E+03   -0.17975E-02   -0.24552E-03  8160   0.825E-01    0.125E-01
DAV:  12    -0.270965044983E+03   -0.12391E-02   -0.75037E-04  8265   0.532E-01    0.113E-01
DAV:  13    -0.270966915699E+03   -0.18707E-02   -0.14474E-03  7470   0.844E-01    0.107E-01
DAV:  14    -0.270968097787E+03   -0.11821E-02   -0.96448E-04  6960   0.522E-01    0.980E-02
DAV:  15    -0.270969868985E+03   -0.17712E-02   -0.18420E-03  7560   0.948E-01    0.973E-02
DAV:  16    -0.270971836864E+03   -0.19679E-02   -0.35954E-03  8145   0.116E+00    0.101E-01
DAV:  17    -0.270972582466E+03   -0.74560E-03   -0.58080E-04  6345   0.218E-01    0.805E-02
DAV:  18    -0.270973832718E+03   -0.12503E-02   -0.13325E-03  6555   0.739E-01    0.833E-02
DAV:  19    -0.270975261724E+03   -0.14290E-02   -0.21278E-03  7755   0.831E-01    0.850E-02
DAV:  20    -0.270976335084E+03   -0.10734E-02   -0.97601E-04  6435   0.535E-01    0.771E-02
DAV:  21    -0.270977499147E+03   -0.11641E-02   -0.13587E-03  7230   0.721E-01    0.792E-02
DAV:  22    -0.270978656521E+03   -0.11574E-02   -0.14312E-03  6690   0.710E-01    0.789E-02
DAV:  23    -0.270978823334E+03   -0.16681E-03   -0.21961E-04  5970   0.610E-02    0.626E-02
DAV:  24    -0.270978741656E+03    0.81678E-04   -0.25139E-05  4050   0.998E-02    0.589E-02
DAV:  25    -0.270979026022E+03   -0.28437E-03   -0.19871E-04  6135   0.232E-01    0.630E-02
DAV:  26    -0.270978297150E+03    0.72887E-03   -0.44257E-04  6810   0.450E-01    0.681E-02
DAV:  27    -0.270977816139E+03    0.48101E-03   -0.32422E-04  5580   0.304E-01    0.703E-02
DAV:  28    -0.270977355764E+03    0.46037E-03   -0.19966E-04  5385   0.278E-01    0.770E-02
DAV:  29    -0.270976868154E+03    0.48761E-03   -0.19947E-04  5280   0.268E-01    0.810E-02
DAV:  30    -0.270976578519E+03    0.28963E-03   -0.12533E-04  5070   0.180E-01    0.827E-02
DAV:  31    -0.270976459101E+03    0.11942E-03   -0.71999E-05  4110   0.947E-02    0.825E-02
DAV:  32    -0.270976315092E+03    0.14401E-03   -0.45604E-05  4080   0.862E-02    0.826E-02
DAV:  33    -0.270976212072E+03    0.10302E-03   -0.23354E-05  3135   0.646E-02    0.829E-02
DAV:  34    -0.270976016717E+03    0.19536E-03   -0.27078E-05  3660   0.982E-02    0.838E-02
DAV:  35    -0.270976064512E+03   -0.47796E-04   -0.22698E-05  3240   0.339E-02    0.840E-02
DAV:  36    -0.270976051486E+03    0.13027E-04   -0.26987E-06  2550   0.307E-02    0.844E-02
DAV:  37    -0.270975873986E+03    0.17750E-03   -0.22075E-05  3240   0.881E-02    0.845E-02
DAV:  38    -0.270975718946E+03    0.15504E-03   -0.22588E-05  3525   0.889E-02    0.847E-02
DAV:  39    -0.270975699605E+03    0.19341E-04   -0.13720E-05  3360   0.307E-02    0.848E-02
DAV:  40    -0.270975632605E+03    0.67000E-04   -0.11360E-05  2880   0.398E-02    0.851E-02
DAV:  41    -0.270975533160E+03    0.99445E-04   -0.10308E-05  3000   0.514E-02    0.857E-02
DAV:  42    -0.270975452952E+03    0.80209E-04   -0.57331E-06  2625   0.449E-02    0.865E-02
DAV:  43    -0.270975480747E+03   -0.27795E-04   -0.21022E-05  3195   0.298E-02    0.857E-02
DAV:  44    -0.270975325111E+03    0.15564E-03   -0.21417E-05  3465   0.910E-02    0.853E-02
DAV:  45    -0.270975242974E+03    0.82137E-04   -0.11960E-05  2895   0.583E-02    0.838E-02
DAV:  46    -0.270974920455E+03    0.32252E-03   -0.79924E-05  4530   0.157E-01    0.841E-02
DAV:  47    -0.270975037082E+03   -0.11663E-03   -0.70068E-06  3015   0.500E-02    0.835E-02
DAV:  48    -0.270974985379E+03    0.51703E-04   -0.81322E-06  2640   0.390E-02    0.845E-02
DAV:  49    -0.270975053744E+03   -0.68365E-04   -0.69633E-06  2775   0.516E-02    0.844E-02
DAV:  50    -0.270975273900E+03   -0.22016E-03   -0.33451E-05  3660   0.107E-01    0.846E-02
DAV:  51    -0.270975421371E+03   -0.14747E-03   -0.23733E-05  3555   0.811E-02    0.845E-02
DAV:  52    -0.270974912481E+03    0.50889E-03   -0.12376E-04  4125   0.235E-01    0.853E-02
DAV:  53    -0.270975122668E+03   -0.21019E-03   -0.16727E-05  3510   0.825E-02    0.845E-02
DAV:  54    -0.270975296681E+03   -0.17401E-03   -0.20911E-05  3510   0.859E-02    0.845E-02
DAV:  55    -0.270975494643E+03   -0.19796E-03   -0.30730E-05  3660   0.103E-01    0.844E-02
DAV:  56    -0.270975480420E+03    0.14223E-04   -0.93292E-06  3150   0.141E-02    0.840E-02
DAV:  57    -0.270975902419E+03   -0.42200E-03   -0.11436E-04  4755   0.231E-01    0.830E-02
DAV:  58    -0.270974845190E+03    0.10572E-02   -0.48959E-04  4800   0.474E-01    0.857E-02
DAV:  59    -0.270974241247E+03    0.60394E-03   -0.40843E-04  5835   0.326E-01    0.864E-02
DAV:  60    -0.270974236534E+03    0.47134E-05   -0.43955E-05  3720   0.742E-02
   1 F= -.27097424E+03 E0= -.27097424E+03  d E =-.334661E-52  mag=    26.0000

 spin component 2
 k-point     4 :       0.3333    0.3333    0.0000
  band No.  band energies     occupation 
    139       0.4315      1.00000
    140       0.4641      1.00000
    141       0.5288      1.00000
    142       2.2976      0.00000
    143       2.3391      0.00000
    144       2.8140      0.00000

 spin component 1
 k-point     1 :       0.0000    0.0000    0.0000
  band No.  band energies     occupation 
    165      -0.4618      1.00000
    166      -0.3849      1.00000
    167      -0.2429      1.00000
    168       1.7633      0.00000
    169       2.1810      0.00000
    170       2.5558      0.00000
```

The thin slab in HSE06, with its cycles, its levels at the two edges and its planar average:

```
       N       E                     dE             d eps       ncg     rms          rms(c)
DAV:   1    -0.265035139465E+03   -0.26504E+03   -0.11302E+01  6450   0.666E+01    0.941E+00
DAV:   2    -0.263896304648E+03    0.11388E+01   -0.36508E+00  6210   0.445E+01    0.435E+00
DAV:   3    -0.264042962306E+03   -0.14666E+00   -0.23270E+00  6570   0.324E+01    0.406E+00
DAV:   4    -0.264002210266E+03    0.40752E-01   -0.10904E+00  5655   0.304E+01    0.239E+00
DAV:   5    -0.263989184201E+03    0.13026E-01   -0.21617E-01  6435   0.869E+00    0.184E+00
DAV:   6    -0.263959302174E+03    0.29882E-01   -0.53878E-02  6045   0.493E+00    0.729E-01
DAV:   7    -0.263965937944E+03   -0.66358E-02   -0.46651E-02  6480   0.460E+00    0.712E-01
DAV:   8    -0.263973226103E+03   -0.72882E-02   -0.14387E-02  6030   0.179E+00    0.656E-01
DAV:   9    -0.263965244565E+03    0.79815E-02   -0.12051E-02  5955   0.317E+00    0.158E-01
DAV:  10    -0.263969592279E+03   -0.43477E-02   -0.91290E-03  6375   0.125E+00    0.301E-01
DAV:  11    -0.263968495507E+03    0.10968E-02   -0.13982E-03  6240   0.787E-01    0.213E-01
DAV:  12    -0.263968073550E+03    0.42196E-03   -0.81196E-04  6510   0.491E-01    0.102E-01
DAV:  13    -0.263968550345E+03   -0.47680E-03   -0.18708E-04  6180   0.330E-01    0.119E-01
DAV:  14    -0.263968444126E+03    0.10622E-03   -0.14231E-04  5955   0.405E-01    0.533E-02
DAV:  15    -0.263968619512E+03   -0.17539E-03   -0.27802E-04  6450   0.287E-01    0.257E-02
DAV:  16    -0.263968691894E+03   -0.72382E-04   -0.54302E-05  5880   0.107E-01    0.193E-02
DAV:  17    -0.263968751174E+03   -0.59280E-04   -0.19287E-05  3960   0.107E-01    0.178E-02
DAV:  18    -0.263968800112E+03   -0.48938E-04   -0.20675E-05  4275   0.705E-02    0.193E-02
DAV:  19    -0.263968834912E+03   -0.34800E-04   -0.13354E-05  3825   0.826E-02    0.113E-02
DAV:  20    -0.263968854970E+03   -0.20059E-04   -0.57181E-06  3405   0.511E-02    0.105E-02
DAV:  21    -0.263968864674E+03   -0.97039E-05   -0.73501E-06  3570   0.360E-02    0.137E-02
DAV:  22    -0.263968861711E+03    0.29630E-05   -0.42409E-06  2970   0.525E-02
   1 F= -.26396886E+03 E0= -.26396886E+03  d E =-.369998E-49  mag=    26.0000

 spin component 2
 k-point     3 :       0.0000    0.5000    0.0000
  band No.  band energies     occupation 
    139      -4.7857      1.00000
    140      -4.7730      1.00000
    141      -4.7170      1.00000
    142      -2.3454      0.00000
    143      -2.3303      0.00000
    144      -1.5644      0.00000

 spin component 1
 k-point     1 :       0.0000    0.0000    0.0000
  band No.  band energies     occupation 
    165      -5.9436      1.00000
    166      -5.8909      1.00000
    167      -5.5038      1.00000
    168      -2.7282      0.00000
    169      -2.3056      0.00000
    170      -1.7842      0.00000

−13.68 5.193; −13.18 5.193; −12.68 5.194; −12.18 5.194; −11.68 5.194; −11.18 5.195; −10.68 5.196; −10.18 5.197; −9.68 5.198; −9.18 5.198; −8.68 5.188; −8.18 5.094; −7.68 4.298; −7.18 −1.350; −6.68 −0.355; −6.18 −3.650; −5.68 −13.509; −5.18 −11.738; −4.68 −6.879; −4.18 0.707; −3.68 −3.084; −3.18 0.362; −2.68 −1.744; −2.18 −12.378; −1.68 −12.993; −1.18 −7.813; −0.68 0.618; −0.18 −2.293; 0.32 −0.969; 0.82 −0.211; 1.32 −10.613; 1.82 −13.258; 2.32 −10.053; 2.82 0.314; 3.32 −0.131; 3.82 −2.126; 4.32 0.777; 4.82 −8.135; 5.32 −11.399; 5.82 −12.394; 6.32 −2.357; 6.82 −0.602; 7.32 0.502; 7.82 5.326; 8.32 5.863; 8.82 5.923; 9.32 5.930; 9.82 5.929; 10.32 5.928; 10.82 5.928; 11.32 5.927; 11.82 5.926; 12.32 5.926; 12.82 5.926; 13.32 5.926; 13.82 5.926
```

The crystal in HSE06:

```
       N       E                     dE             d eps       ncg     rms          rms(c)
DAV:   1    -0.264980250117E+03   -0.26498E+03   -0.12442E+01  7875   0.684E+01    0.927E+00
DAV:   2    -0.263953130807E+03    0.10271E+01   -0.31647E+00  7815   0.451E+01    0.435E+00
DAV:   3    -0.264104382344E+03   -0.15125E+00   -0.24456E+00  8175   0.348E+01    0.409E+00
DAV:   4    -0.264046644334E+03    0.57738E-01   -0.11085E+00  6915   0.320E+01    0.244E+00
DAV:   5    -0.264036668949E+03    0.99754E-02   -0.20823E-01  8220   0.976E+00    0.177E+00
DAV:   6    -0.264002774634E+03    0.33894E-01   -0.48756E-02  7725   0.485E+00    0.856E-01
DAV:   7    -0.264005071453E+03   -0.22968E-02   -0.59057E-02  7920   0.596E+00    0.765E-01
DAV:   8    -0.264014246291E+03   -0.91748E-02   -0.18640E-02  8040   0.183E+00    0.820E-01
DAV:   9    -0.264001126384E+03    0.13120E-01   -0.14550E-02  7350   0.363E+00    0.221E-01
DAV:  10    -0.264005802579E+03   -0.46762E-02   -0.11992E-02  8310   0.188E+00    0.346E-01
DAV:  11    -0.264004205773E+03    0.15968E-02   -0.24335E-03  7875   0.126E+00    0.194E-01
DAV:  12    -0.264004221797E+03   -0.16024E-04   -0.20983E-03  8280   0.863E-01    0.116E-01
DAV:  13    -0.264004508210E+03   -0.28641E-03   -0.46083E-04  8100   0.587E-01    0.115E-01
DAV:  14    -0.264004526937E+03   -0.18727E-04   -0.29450E-04  7770   0.542E-01    0.172E-01
DAV:  15    -0.264004858984E+03   -0.33205E-03   -0.64602E-04  8205   0.880E-01    0.114E-01
DAV:  16    -0.264004750604E+03    0.10838E-03   -0.30483E-04  7815   0.556E-01    0.649E-02
DAV:  17    -0.264004942165E+03   -0.19156E-03   -0.28919E-04  8340   0.263E-01    0.823E-02
DAV:  18    -0.264005007681E+03   -0.65516E-04   -0.13763E-04  7575   0.354E-01    0.418E-02
DAV:  19    -0.264005168967E+03   -0.16129E-03   -0.15848E-04  7425   0.273E-01    0.468E-02
DAV:  20    -0.264005292693E+03   -0.12373E-03   -0.79830E-05  6360   0.106E-01    0.678E-02
DAV:  21    -0.264005288335E+03    0.43581E-05   -0.26994E-05  4590   0.126E-01    0.106E-01
DAV:  22    -0.264005344568E+03   -0.56233E-04   -0.22161E-05  4200   0.113E-01    0.102E-01
DAV:  23    -0.264005387320E+03   -0.42752E-04   -0.37514E-05  5685   0.805E-02    0.109E-01
DAV:  24    -0.264005422320E+03   -0.35000E-04   -0.20954E-05  4170   0.654E-02    0.121E-01
DAV:  25    -0.264005422045E+03    0.27473E-06   -0.23228E-05  4335   0.100E-01
   1 F= -.26400542E+03 E0= -.26400542E+03  d E =-.293780E-56  mag=    26.0000

 spin component 2
 k-point     3 :       0.0000    0.3333    0.0000
  band No.  band energies     occupation 
    139      -0.0197      1.00000
    140       0.0110      1.00000
    141       0.0510      1.00000
    142       2.5413      0.00000
    143       2.5674      0.00000
    144       3.2993      0.00000

 spin component 1
 k-point     1 :       0.0000    0.0000    0.0000
  band No.  band energies     occupation 
    165      -1.2695      1.00000
    166      -1.0915      1.00000
    167      -0.9617      1.00000
    168       2.1341      0.00000
    169       2.5890      0.00000
    170       2.9865      0.00000
```

| eV | r²SCAN+rVV10+U | HSE06 |
| --- | --- | --- |
| Slab (2×2×1): vacuum level | 5.561 | 5.560 |
| Slab: highest filled level | −4.218 | −4.717 |
| Slab: their difference | 9.779 | 10.277 |
| Crystal (3×3×1): highest filled level | 0.529 | 0.051 |
| Crystal: lowest empty level | 1.763 | 2.134 |
| Crystal: gap on that mesh | 1.234 | 2.083 |

HSE06 changes the ionisation energy by 10.277 − 9.779 = +0.498 eV, and the gap by +0.849 eV, to 2.03. The electron affinity therefore changes by −0.351 eV. These changes are applied to every face, which assumes that the thin slab's levels respond as the crystal's do. As a test, the thin slab's own gap goes from 1.136 to 1.989 eV, a change that differs from the crystal's by 0.004 eV. That is taken as the error of the shift, though it tests the gap and not the valence top alone.

### The alignment

| Face | Ionisation energy, r²SCAN+rVV10+U (eV) | Electron affinity (eV) | Ionisation energy, shifted by HSE06 (eV) | Electron affinity (eV) |
| --- | --- | --- | --- | --- |
| (001) | 9.75 | 8.56 | 10.25 | 8.21 |

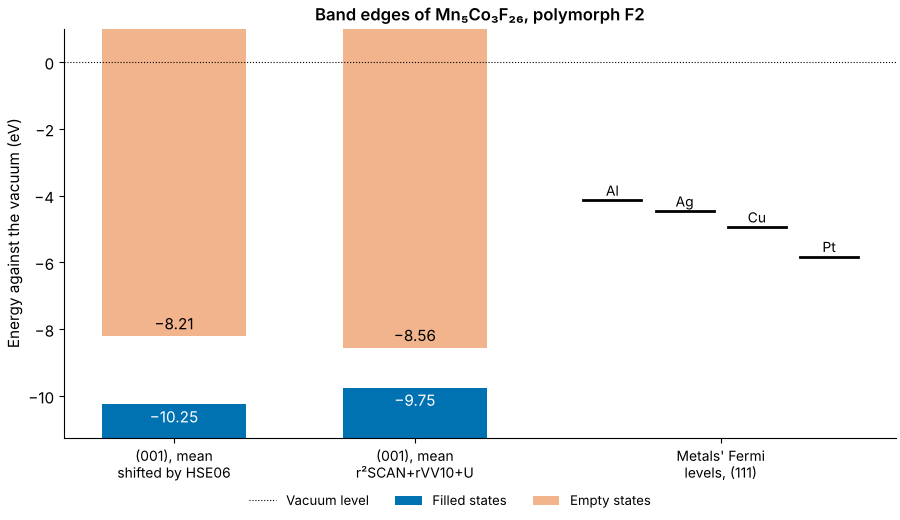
The band edges against the vacuum, face by face, beside the Fermi levels of metals as calculated in r²SCAN+rVV10. A mean is that of a slab's two unlike sides.

In r²SCAN+rVV10+U the (001) slab has no state as much as 0.15 eV inside the crystal's gap, on its k-mesh.

By the Schottky–Mott rule a metal of work function Φ has a barrier of Φ less the affinity for electrons, and of the ionisation energy less Φ for holes. A negative barrier means that carriers spill in. Real interfaces have states of their own, which draw the barriers toward a common value. The metals' work functions come from (111) slabs, calculated in r²SCAN+rVV10 by the same method. For each, the Fermi level and the planar average were:

```
Al, 9 layers, 20×20×1 mesh

 E-fermi :   4.0038     XC(G=0):  -7.6679     alpha+bet : -9.9940

−14.64 8.146; −13.14 8.146; −11.64 8.032; −10.14 3.371; −8.64 −3.695; −7.14 −11.490; −5.64 3.044; −4.14 −6.661; −2.64 −9.401; −1.14 3.188; 0.36 −9.142; 1.86 −6.858; 3.36 3.047; 4.86 −11.383; 6.36 −4.547; 7.86 2.814; 9.36 −13.411; 10.86 7.278; 12.36 8.130; 13.86 8.147; 15.36 8.145
```

So Al has 8.146 − (4.004) = 4.14 eV.

```
Ag, 9 layers, 20×20×1 mesh

 E-fermi :   3.0705     XC(G=0):  -8.9833     alpha+bet : -6.3007

−15.12 7.538; −13.62 7.537; −12.12 7.489; −10.62 5.384; −9.12 −10.134; −7.62 −4.396; −6.12 2.654; −4.62 −13.264; −3.12 0.235; −1.62 −0.237; −0.12 −13.071; 1.38 2.918; 2.88 −5.026; 4.38 −9.917; 5.88 3.656; 7.38 −9.875; 8.88 −4.741; 10.38 3.585; 11.88 7.450; 13.38 7.536; 14.88 7.538
```

So Ag has 7.538 − (3.070) = 4.47 eV.

```
Cu, 10 layers, 22×22×1 mesh

 E-fermi :   1.7365     XC(G=0):  -9.4817     alpha+bet : -7.3724

−14.81 6.679; −13.31 6.674; −11.81 6.627; −10.31 4.255; −8.81 −5.879; −7.31 −8.695; −5.81 −1.137; −4.31 0.255; −2.81 −7.567; −1.31 −7.301; 0.19 0.661; 1.69 −1.623; 3.19 −9.003; 4.69 −5.147; 6.19 1.355; 7.69 −3.765; 9.19 −9.046; 10.69 5.743; 12.19 6.656; 13.69 6.675; 15.19 6.680
```

So Cu has 6.679 − (1.736) = 4.94 eV.

```
Pt, 9 layers, 20×20×1 mesh

 E-fermi :   4.3449     XC(G=0): -10.1580     alpha+bet : -9.2344

−14.69 10.172; −13.19 10.170; −11.69 10.127; −10.19 6.765; −8.69 −10.223; −7.19 −10.721; −5.69 3.965; −4.19 −12.144; −2.69 −10.215; −1.19 3.995; 0.31 −12.902; 1.81 −9.117; 3.31 3.831; 4.81 −13.684; 6.31 −8.427; 7.81 4.113; 9.31 −14.334; 10.81 9.616; 12.31 10.164; 13.81 10.171; 15.31 10.172
```

So Pt has 10.172 − (4.345) = 5.83 eV.

The barriers are those on (001), as the mean of its two sides, in the HSE06-shifted levels, whose ionisation energy is 10.25 eV and affinity 8.21 eV.

| Metal | Φ on (111) (eV) | Barrier for electrons (eV) | Barrier for holes (eV) |
| --- | --- | --- | --- |
| Al | 4.14 | −4.07 | 6.10 |
| Ag | 4.47 | −3.74 | 5.78 |
| Cu | 4.94 | −3.27 | 5.30 |
| Pt | 5.83 | −2.38 | 4.42 |

### Wall times

VASP, r²SCAN+rVV10+U: the crystal of 34 atoms on a 5×5×2 mesh took 9 minutes on a machine with 60 CPU cores. VASP, HSE06 and r²SCAN+rVV10+U together: the crystal of 34 atoms on a 3×3×1 mesh took 124 minutes on a machine with 60 CPU cores. VASP, HSE06 and r²SCAN+rVV10+U together: the thin slab of 34 atoms on a 2×2×1 mesh took 67 minutes on a machine with 60 CPU cores.

### Result

On (001), the lowest of the faces that give band edges in DFT, the ionisation energy is 10.25 ± 0.25 eV and the electron affinity 8.21 ± 0.25 eV in the HSE06-shifted levels, with a gap of 2.03 eV. These are the means of its two unlike sides. The error in eV is 0.015 for the inner cores' scatter, 0.251 for the field inside, 0.014 for the mesh and 0.004 for the hybrid's shift, which combine as √(0.015² + 0.251² + 0.014² + 0.004²) = 0.252, and leaves out the functional's own. In r²SCAN+rVV10+U they are 9.75 and 8.56 eV.

By the Schottky–Mott rule, which ignores the interface's own states, the barrier for electrons from Al is none, and that for holes from Pt is 4.42 eV. Water's redox levels weren't simulated, so nothing is claimed about splitting it.

### Limits

The faces are clean and in vacuum. Water, adsorbates or another termination add dipoles, which would move these levels. Spin–orbit coupling is left out, and would move an edge that lies on a heavy element. An edge that lies in a shell with a U moves with that U, whose own error isn't in the bar, and multiplets are left out. (001) is at PET-OMat's geometry, whose error in the dipole isn't in the error bar.

